# Simulated properties of TlPPo3, polymorph S4

The nominal charges in TlPPo3 are Tl +1, P +5 and Po -2. A structure search gave the polymorphs and their orderings their names. PET-MAD and PET-OMat are open learned potentials, and are named wherever they're used. These logs supplement a report on the compound, whose other calculations supply the inputs that aren't derived here.

S4, an ordered state, as partly relaxed in r²SCAN+rVV10 with no U, in fractional coordinates:
P1; a 6.528, b 12.995, c 16.754, α 90.3, β 96.3, γ 90.2
Tl 0.704 0.431 0.861
Tl 0.501 0.430 0.263
Tl 0.102 0.924 0.644
Tl 0.979 0.928 0.142
Tl 0.111 0.430 0.635
Tl 0.610 0.949 0.645
Tl 0.420 0.927 0.850
Tl 0.518 0.929 0.264
Po 0.311 0.685 0.446
Po 0.812 0.427 0.448
Po 0.762 0.678 0.249
Po 0.921 0.174 0.852
Po 0.867 0.672 0.661
Po 0.711 0.427 0.062
Po 0.797 0.178 0.445
Po 0.315 0.929 0.451
Po 0.261 0.182 0.249
Po 0.413 0.665 0.849
Po 0.861 0.189 0.662
Po 0.913 0.930 0.845
Po 0.812 0.681 0.447
Po 0.314 0.433 0.455
Po 0.258 0.676 0.250
Po 0.416 0.196 0.848
Po 0.365 0.680 0.662
Po 0.205 0.427 0.055
Po 0.310 0.181 0.445
Po 0.811 0.929 0.451
Po 0.759 0.184 0.249
Po 0.914 0.687 0.850
Po 0.365 0.190 0.661
Po 0.455 0.927 0.047
P 0.720 0.646 0.084
P 0.210 0.212 0.083
P 0.447 0.140 0.021
P 0.447 0.715 0.022
P 0.208 0.644 0.082
P 0.720 0.210 0.085
P 0.949 0.121 0.031
P 0.951 0.735 0.030
Tl has 5 to 8 Po at 3.23–4.11 Å; P has 1 or 2 Po at 2.75–3.06 Å; P–P contacts of 2.16–2.17 Å; Po–Po contacts of 3.11–3.24 Å.
By those neighbours, the Tl polyhedra share corners, edges and faces with one another and form a three-dimensional network; the P polyhedra share corners with one another and form isolated groups. All the bonds between cations and anions together form isolated groups and a three-dimensional network.

A calculation below may use another cell or other axes, or relax the structure again.

## Charges and bonding of TlPPo3 in polymorph S4

It is one ordered structure, in space group P1.

Bader's analysis divides space at the surfaces across which the electron density has no gradient, so that each nucleus has a basin. The basins were found in the density of all electrons, rebuilt from the projector-augmented waves, with the weights of Yu and Trinkle in critic2. The smooth valence density was then added up in them, since a grid can't resolve the cusps at the nuclei.

The cell has 40 atoms, and these vectors in Å, which fix the axes x, y and z and all fractional coordinates: a₁ = (6.5276, 0.0000, 0.0000); a₂ = (-0.0463, 12.9952, 0.0000); a₃ = (-1.8517, -0.0928, 16.6508). The density is that of r²SCAN+rVV10 in VASP at 600 eV, on a 5×3×2 mesh of k-points, and is tabulated on a grid of 96×192×240 points.

```
       N       E                     dE             d eps       ncg     rms          rms(c)
DAV:   1    -0.190392806648E+04   -0.19039E+04   -0.10045E+01 14408   0.181E+01    0.257E+00
DAV:   2    -0.190367468460E+04    0.25338E+00   -0.35690E+00 16672   0.103E+01    0.202E+00
DAV:   3    -0.190366000551E+04    0.14679E-01   -0.71941E-01 16216   0.503E+00    0.189E+00
DAV:   4    -0.190367424421E+04   -0.14239E-01   -0.17644E-01 16584   0.192E+00    0.146E+00
DAV:   5    -0.190368179513E+04   -0.75509E-02   -0.50690E-02 16104   0.138E+00    0.504E-01
DAV:   6    -0.190368004667E+04    0.17485E-02   -0.22490E-02 16872   0.899E-01    0.121E-01
DAV:   7    -0.190367974646E+04    0.30021E-03   -0.47869E-03 16144   0.422E-01    0.705E-02
DAV:   8    -0.190367975733E+04   -0.10866E-04   -0.21834E-03 15776   0.251E-01    0.473E-02
DAV:   9    -0.190367977912E+04   -0.21789E-04   -0.41858E-04 14800   0.126E-01    0.336E-02
DAV:  10    -0.190367977480E+04    0.43168E-05   -0.82168E-05 11192   0.418E-02
   1 F= -.19036798E+04 E0= -.19036390E+04  d E =-.815913E-01
```

This is critic2's table, with the atoms in order of atomic number. Volumes are in bohr³, each of 0.14818 Å³. The last column has the valence electrons in each basin, and the columns cp, ncp and mult, which label the sites, aren't used. Nor are Pop and Lap, the sums of the whole density and its Laplacian, which the cusps spoil.

```
* Integrated atomic properties
# Integrable properties 1 to 4
# Id   cp   ncp   Name  Z   mult     Volume            Pop             Lap          electrons
  1    1    1      P    15  --   1.42897527E+02  1.68676667E+01 -7.86457869E-01  5.21419151E+00
  2    2    2      P    15  --   1.42466452E+02  1.52045074E+01 -4.70062658E-01  5.21774532E+00
  3    3    3      P    15  --   1.46540621E+02  1.71918494E+01 -1.92230873E-01  5.18535913E+00
  4    4    4      P    15  --   1.45320810E+02  1.54878577E+01 -2.87271705E-01  5.19409743E+00
  5    5    5      P    15  --   1.44416840E+02  1.51590521E+01  1.12376368E-02  5.21266780E+00
  6    6    6      P    15  --   1.41851815E+02  1.49957853E+01 -1.06880475E+00  5.22278009E+00
  7    7    7      P    15  --   1.58989079E+02  1.52388672E+01 -1.05660677E-01  5.14913079E+00
  8    8    8      P    15  --   1.59551023E+02  1.53942242E+01  9.46715120E-01  5.15408424E+00
  9    9    9      Tl   81  --   2.87941967E+02  7.36365654E+01 -1.26803213E-01  1.45921807E+01
  10   10   10     Tl   81  --   2.32890858E+02  7.68993653E+01 -4.78941770E-01  1.45873833E+01
  11   11   11     Tl   81  --   2.09542330E+02  7.48117533E+01 -2.06679866E+00  1.46446405E+01
  12   12   12     Tl   81  --   2.30588244E+02  9.22674304E+01  2.06214546E+00  1.45540110E+01
  13   13   13     Tl   81  --   2.73299610E+02  7.35708521E+01 -2.97095794E-02  1.46076222E+01
  14   14   14     Tl   81  --   2.08208935E+02  7.69583092E+01 -8.26473845E-01  1.46461102E+01
  15   15   15     Tl   81  --   2.09315908E+02  8.62387818E+01  2.53208452E+00  1.46653124E+01
  16   16   16     Tl   81  --   2.25670753E+02  7.54965857E+01 -6.93209085E-01  1.46202521E+01
  17   17   17     Po   84  --   2.47664284E+02  8.13501235E+01  2.28806611E+00  1.80320386E+01
  18   18   18     Po   84  --   2.87492744E+02  8.26700323E+01  1.95407399E+00  1.81575991E+01
  19   19   19     Po   84  --   2.68212630E+02  8.77325030E+01 -1.58529685E+00  1.79985065E+01
  20   20   20     Po   84  --   2.52837787E+02  7.68980097E+01  6.94977272E-01  1.79077030E+01
  21   21   21     Po   84  --   2.89729180E+02  8.33521787E+01  1.83465489E+00  1.81887313E+01
  22   22   22     Po   84  --   2.59958183E+02  8.87367054E+01  2.03271428E+00  1.79182363E+01
  23   23   23     Po   84  --   2.49672297E+02  7.82181550E+01 -1.45884173E+00  1.80441778E+01
  24   24   24     Po   84  --   2.68618831E+02  8.34573377E+01  7.60525856E-01  1.81810571E+01
  25   25   25     Po   84  --   2.65995768E+02  8.68898769E+01 -1.89981422E+00  1.79877763E+01
  26   26   26     Po   84  --   2.73310944E+02  7.80743263E+01  3.08226751E+00  1.80063195E+01
  27   27   27     Po   84  --   2.86103047E+02  8.52073191E+01 -2.86532868E-01  1.81996002E+01
  28   28   28     Po   84  --   2.72241732E+02  7.78516453E+01 -3.23186789E+00  1.81552582E+01
  29   29   29     Po   84  --   2.50258299E+02  8.84386500E+01 -1.47309836E+00  1.80444673E+01
  30   30   30     Po   84  --   2.90156488E+02  9.39242148E+01 -2.16544088E+00  1.81655390E+01
  31   31   31     Po   84  --   2.66742061E+02  8.73835634E+01 -1.22039200E+00  1.79912552E+01
  32   32   32     Po   84  --   2.75071397E+02  7.75730434E+01  5.36962583E-01  1.80162189E+01
  33   33   33     Po   84  --   2.87091345E+02  8.31686532E+01  7.93772962E-01  1.82087424E+01
  34   34   34     Po   84  --   2.93042693E+02  8.10419137E+01  3.24503385E+00  1.79406859E+01
  35   35   35     Po   84  --   2.51946323E+02  8.24957221E+01  1.34400655E+00  1.80544805E+01
  36   36   36     Po   84  --   2.65260398E+02  8.25567538E+01 -1.27503959E+00  1.81735507E+01
  37   37   37     Po   84  --   2.67147134E+02  8.06441883E+01  7.36436847E-02  1.79857855E+01
  38   38   38     Po   84  --   2.51041987E+02  9.53335897E+01 -5.37754320E+00  1.79070617E+01
  39   39   39     Po   84  --   2.84937463E+02  7.76011940E+01  5.88333693E-01  1.82005863E+01
  40   40   40     Po   84  --   2.67693670E+02  7.87343776E+01  2.32507631E+00  1.80670557E+01
------------------------------------------------------------------------------------------------
  Sum                            9.53171946E+03  2.75475353E+03 -6.58801902E-11  5.92000002E+02
```

critic2 took 17.1 s, reading the grids included, with 16 threads (AMD EPYC).

The basins hold 592.000 of the cell's 592 valence electrons, and fill 1412.46 of its 1412.46 Å³. An atom's charge is the valence count that the calculation gives it, less the electrons N in its basin. Its radius is that of a sphere of the basin's volume.

| Site | Atoms | Fractional position | Valence | N | Charge (e) | Volume (Å³) | Radius (Å) |
| --- | --- | --- | --- | --- | --- | --- | --- |
| Tl1 | 1 | 0.704 0.431 0.861 | 15 | 14.592 | +0.408 | 42.67 | 2.17 |
| Tl2 | 1 | 0.501 0.430 0.263 | 15 | 14.587 | +0.413 | 34.51 | 2.02 |
| Tl3 | 1 | 0.102 0.924 0.644 | 15 | 14.645 | +0.355 | 31.05 | 1.95 |
| Tl4 | 1 | 0.979 0.928 0.142 | 15 | 14.554 | +0.446 | 34.17 | 2.01 |
| Tl5 | 1 | 0.111 0.430 0.635 | 15 | 14.608 | +0.392 | 40.50 | 2.13 |
| Tl6 | 1 | 0.610 0.949 0.645 | 15 | 14.646 | +0.354 | 30.85 | 1.95 |
| Tl7 | 1 | 0.420 0.927 0.850 | 15 | 14.665 | +0.335 | 31.02 | 1.95 |
| Tl8 | 1 | 0.518 0.929 0.264 | 15 | 14.620 | +0.380 | 33.44 | 2.00 |
| Po1 | 1 | 0.311 0.685 0.446 | 18 | 18.032 | -0.032 | 36.70 | 2.06 |
| Po2 | 1 | 0.812 0.427 0.448 | 18 | 18.158 | -0.158 | 42.60 | 2.17 |
| Po3 | 1 | 0.762 0.678 0.249 | 18 | 17.998 | +0.002 | 39.75 | 2.12 |
| Po4 | 1 | 0.921 0.174 0.852 | 18 | 17.908 | +0.092 | 37.47 | 2.08 |
| Po5 | 1 | 0.867 0.672 0.661 | 18 | 18.189 | -0.189 | 42.93 | 2.17 |
| Po6 | 1 | 0.711 0.427 0.062 | 18 | 17.918 | +0.082 | 38.52 | 2.10 |
| Po7 | 1 | 0.797 0.178 0.445 | 18 | 18.044 | -0.044 | 37.00 | 2.07 |
| Po8 | 1 | 0.315 0.929 0.451 | 18 | 18.181 | -0.181 | 39.81 | 2.12 |
| Po9 | 1 | 0.261 0.182 0.249 | 18 | 17.988 | +0.012 | 39.42 | 2.11 |
| Po10 | 1 | 0.413 0.665 0.849 | 18 | 18.006 | -0.006 | 40.50 | 2.13 |
| Po11 | 1 | 0.861 0.189 0.662 | 18 | 18.200 | -0.200 | 42.40 | 2.16 |
| Po12 | 1 | 0.913 0.930 0.845 | 18 | 18.155 | -0.155 | 40.34 | 2.13 |
| Po13 | 1 | 0.812 0.681 0.447 | 18 | 18.044 | -0.044 | 37.08 | 2.07 |
| Po14 | 1 | 0.314 0.433 0.455 | 18 | 18.166 | -0.166 | 43.00 | 2.17 |
| Po15 | 1 | 0.258 0.676 0.250 | 18 | 17.991 | +0.009 | 39.53 | 2.11 |
| Po16 | 1 | 0.416 0.196 0.848 | 18 | 18.016 | -0.016 | 40.76 | 2.13 |
| Po17 | 1 | 0.365 0.680 0.662 | 18 | 18.209 | -0.209 | 42.54 | 2.17 |
| Po18 | 1 | 0.205 0.427 0.055 | 18 | 17.941 | +0.059 | 43.42 | 2.18 |
| Po19 | 1 | 0.310 0.181 0.445 | 18 | 18.055 | -0.055 | 37.33 | 2.07 |
| Po20 | 1 | 0.811 0.929 0.451 | 18 | 18.174 | -0.174 | 39.31 | 2.11 |
| Po21 | 1 | 0.759 0.184 0.249 | 18 | 17.986 | +0.014 | 39.59 | 2.11 |
| Po22 | 1 | 0.914 0.687 0.850 | 18 | 17.907 | +0.093 | 37.20 | 2.07 |
| Po23 | 1 | 0.365 0.190 0.661 | 18 | 18.201 | -0.201 | 42.22 | 2.16 |
| Po24 | 1 | 0.455 0.927 0.047 | 18 | 18.067 | -0.067 | 39.67 | 2.12 |
| P1 | 1 | 0.720 0.646 0.084 | 5 | 5.214 | -0.214 | 21.18 | 1.72 |
| P2 | 1 | 0.210 0.212 0.083 | 5 | 5.218 | -0.218 | 21.11 | 1.71 |
| P3 | 1 | 0.447 0.140 0.021 | 5 | 5.185 | -0.185 | 21.72 | 1.73 |
| P4 | 1 | 0.447 0.715 0.022 | 5 | 5.194 | -0.194 | 21.53 | 1.73 |
| P5 | 1 | 0.208 0.644 0.082 | 5 | 5.213 | -0.213 | 21.40 | 1.72 |
| P6 | 1 | 0.720 0.210 0.085 | 5 | 5.223 | -0.223 | 21.02 | 1.71 |
| P7 | 1 | 0.949 0.120 0.031 | 5 | 5.149 | -0.149 | 23.56 | 1.78 |
| P8 | 1 | 0.951 0.735 0.030 | 5 | 5.154 | -0.154 | 23.64 | 1.78 |

For an error bar the charges were found again in r²SCAN with lighter settings: 500 eV, a 4×2×2 mesh, a grid of 80×160×200 points and no rVV10.

```
* Integrated atomic properties
# Integrable properties 1 to 4
# Id   cp   ncp   Name  Z   mult     Volume            Pop             Lap          electrons
  1    1    1      P    15  --   1.43304518E+02  1.47223209E+01 -4.53328692E-01  5.23384949E+00
  2    2    2      P    15  --   1.42662644E+02  1.49730259E+01 -2.33502887E+00  5.23082686E+00
  3    3    3      P    15  --   1.46464410E+02  1.48331626E+01  4.09925057E-01  5.18280498E+00
  4    4    4      P    15  --   1.45182688E+02  1.47180620E+01 -5.49878328E-02  5.18943024E+00
  5    5    5      P    15  --   1.44654963E+02  1.48168340E+01 -1.02176079E+00  5.22813460E+00
  6    6    6      P    15  --   1.42197671E+02  1.49231211E+01 -8.42771445E-01  5.23960152E+00
  7    7    7      P    15  --   1.59226424E+02  1.58423117E+01 -3.17773380E-01  5.15919602E+00
  8    8    8      P    15  --   1.59783671E+02  1.54926044E+01  3.15350050E-01  5.16314549E+00
  9    9    9      Tl   81  --   2.86568715E+02  8.40586012E+01 -1.89568622E+00  1.45728315E+01
  10   10   10     Tl   81  --   2.32531656E+02  7.92512320E+01  1.35833695E+00  1.45833382E+01
  11   11   11     Tl   81  --   2.09314453E+02  8.96324218E+01 -4.52453437E+00  1.46391465E+01
  12   12   12     Tl   81  --   2.30306979E+02  7.35334663E+01 -2.54478389E-01  1.45515984E+01
  13   13   13     Tl   81  --   2.73443549E+02  1.04625871E+02  1.00084430E+00  1.46007404E+01
  14   14   14     Tl   81  --   2.08010339E+02  9.80101424E+01 -3.09876678E+00  1.46416510E+01
  15   15   15     Tl   81  --   2.09860176E+02  7.51377465E+01  3.45380636E+00  1.46611927E+01
  16   16   16     Tl   81  --   2.25183856E+02  7.35038012E+01  1.70405772E-01  1.46119149E+01
  17   17   17     Po   84  --   2.47696205E+02  7.84543631E+01  1.99399827E+00  1.80336410E+01
  18   18   18     Po   84  --   2.88133480E+02  7.70036421E+01  1.67593482E+00  1.81744263E+01
  19   19   19     Po   84  --   2.67947603E+02  7.93765511E+01  3.04688201E-01  1.79833082E+01
  20   20   20     Po   84  --   2.52929014E+02  7.68816434E+01  1.88147395E+00  1.79064082E+01
  21   21   21     Po   84  --   2.90351823E+02  7.72605210E+01  3.57910341E+00  1.82118994E+01
  22   22   22     Po   84  --   2.59376292E+02  7.70938592E+01 -2.66909427E+00  1.78932095E+01
  23   23   23     Po   84  --   2.49781535E+02  7.80884925E+01 -4.90640682E+00  1.80498328E+01
  24   24   24     Po   84  --   2.68836852E+02  7.99703181E+01  5.49970437E+00  1.81814399E+01
  25   25   25     Po   84  --   2.65931710E+02  8.88686857E+01  7.97466775E-01  1.79771473E+01
  26   26   26     Po   84  --   2.73732475E+02  8.03620243E+01  4.76650327E+00  1.80087577E+01
  27   27   27     Po   84  --   2.86421740E+02  7.88054625E+01 -4.33611912E-01  1.82159838E+01
  28   28   28     Po   84  --   2.70261021E+02  9.93586334E+01 -2.90976873E+00  1.81057244E+01
  29   29   29     Po   84  --   2.50293276E+02  8.31058747E+01 -2.31690207E-01  1.80463441E+01
  30   30   30     Po   84  --   2.90611567E+02  8.69596092E+01 -2.57786078E+00  1.81803223E+01
  31   31   31     Po   84  --   2.66770170E+02  8.30781056E+01  1.85112558E+00  1.79832697E+01
  32   32   32     Po   84  --   2.75587037E+02  7.70469333E+01 -3.89517844E-01  1.80209053E+01
  33   33   33     Po   84  --   2.87502760E+02  7.76656776E+01  2.43298495E+00  1.82301257E+01
  34   34   34     Po   84  --   2.92507400E+02  7.84676860E+01  1.10831761E+00  1.79132623E+01
  35   35   35     Po   84  --   2.51846255E+02  1.07767515E+02 -6.93122228E-01  1.80542594E+01
  36   36   36     Po   84  --   2.65516083E+02  7.86822854E+01  2.11053907E+00  1.81764167E+01
  37   37   37     Po   84  --   2.66895821E+02  7.72690196E+01  2.15104674E+00  1.79706144E+01
  38   38   38     Po   84  --   2.51019451E+02  1.22105133E+02 -8.38895423E+00  1.79030053E+01
  39   39   39     Po   84  --   2.85337309E+02  7.84625403E+01 -2.18905670E-01  1.82197431E+01
  40   40   40     Po   84  --   2.67735869E+02  7.70594379E+01  1.35649397E+00  1.80705498E+01
------------------------------------------------------------------------------------------------
  Sum                            9.53171946E+03  2.79726874E+03  2.59465782E-11  5.91999999E+02
```

critic2 took 8.7 s, reading the grids included, with 16 threads (AMD EPYC).

The error bar is the size of the change in each element's mean. It covers the settings, but neither the functional nor the choice of how to divide space.

| Element | First run (e) | Lighter settings (e) | ± |
| --- | --- | --- | --- |
| Tl | +0.385 | +0.392 | 0.007 |
| Po | -0.064 | -0.063 | 0.001 |
| P | -0.194 | -0.203 | 0.010 |

Hirshfeld's rule divides space otherwise. It shares the density at each point among the atoms in proportion to their free, neutral densities, and usually gives smaller charges. Here it was applied to the smooth valence density of the first run.

```
* Integrated atomic properties
# Integrable properties 1 to 4
# Id   cp   ncp   Name  Z   mult     Volume            Pop             Lap          electrons
  1    1    1      P    15  --   1.36971574E+02  1.66811114E+01 -5.22271233E-02  5.02950762E+00
  2    2    2      P    15  --   1.36902371E+02  1.50191190E+01 -2.15537334E-02  5.03422035E+00
  3    3    3      P    15  --   1.39820514E+02  1.70532614E+01 -9.49324173E-02  5.04841069E+00
  4    4    4      P    15  --   1.38838129E+02  1.53387797E+01 -5.38217025E-02  5.04673763E+00
  5    5    5      P    15  --   1.38524228E+02  1.49810774E+01 -3.70362133E-02  5.03647020E+00
  6    6    6      P    15  --   1.35970242E+02  1.48000402E+01 -1.26916364E-02  5.02899341E+00
  7    7    7      P    15  --   1.51599771E+02  1.51701260E+01 -8.65481004E-02  5.08074719E+00
  8    8    8      P    15  --   1.51940784E+02  1.53222215E+01 -8.33054509E-02  5.08243452E+00
  9    9    9      Tl   81  --   3.32209478E+02  7.39096266E+01  2.84710304E-01  1.48661656E+01
  10   10   10     Tl   81  --   2.74059606E+02  7.72169254E+01  3.26837230E-01  1.49058961E+01
  11   11   11     Tl   81  --   2.34577408E+02  7.50838906E+01  2.75775632E-01  1.49173587E+01
  12   12   12     Tl   81  --   2.61208268E+02  9.25813683E+01  2.99315159E-01  1.48680815E+01
  13   13   13     Tl   81  --   3.17744076E+02  7.38649308E+01  2.85261572E-01  1.49030594E+01
  14   14   14     Tl   81  --   2.33042094E+02  7.72295317E+01  2.68609721E-01  1.49180554E+01
  15   15   15     Tl   81  --   2.31930123E+02  8.64964060E+01  1.80524063E-01  1.49256728E+01
  16   16   16     Tl   81  --   2.57483000E+02  7.57851151E+01  2.84098968E-01  1.49096866E+01
  17   17   17     Po   84  --   2.45010824E+02  8.12941980E+01 -6.77037566E-02  1.79762942E+01
  18   18   18     Po   84  --   2.74002010E+02  8.25718390E+01 -8.21691146E-02  1.80587779E+01
  19   19   19     Po   84  --   2.61100429E+02  8.77443555E+01 -6.57527089E-02  1.80092444E+01
  20   20   20     Po   84  --   2.53430981E+02  7.69119699E+01 -1.71470247E-02  1.79212263E+01
  21   21   21     Po   84  --   2.73065220E+02  8.32235671E+01 -1.25847255E-01  1.80597992E+01
  22   22   22     Po   84  --   2.57321533E+02  8.88012775E+01 -2.72277984E-02  1.79806725E+01
  23   23   23     Po   84  --   2.46052286E+02  7.81534939E+01 -7.65183019E-02  1.79797053E+01
  24   24   24     Po   84  --   2.55011022E+02  8.33391234E+01 -1.03642025E-01  1.80622718E+01
  25   25   25     Po   84  --   2.60054357E+02  8.69099027E+01 -5.66303929E-02  1.80066464E+01
  26   26   26     Po   84  --   2.64996000E+02  7.80678444E+01 -3.99537712E-02  1.79986256E+01
  27   27   27     Po   84  --   2.69714408E+02  8.50692712E+01 -1.25313167E-01  1.80610372E+01
  28   28   28     Po   84  --   2.59927471E+02  7.77743474E+01 -2.58156208E-02  1.80760004E+01
  29   29   29     Po   84  --   2.46677369E+02  8.83746142E+01 -7.54764036E-02  1.79806143E+01
  30   30   30     Po   84  --   2.74214607E+02  9.38195774E+01 -8.06978532E-02  1.80602057E+01
  31   31   31     Po   84  --   2.60612957E+02  8.74011380E+01 -5.40343893E-02  1.80077356E+01
  32   32   32     Po   84  --   2.66245948E+02  7.75621250E+01 -4.48026052E-02  1.80042786E+01
  33   33   33     Po   84  --   2.70519844E+02  8.30247155E+01 -1.38671058E-01  1.80645210E+01
  34   34   34     Po   84  --   2.82158931E+02  8.11207026E+01 -5.79322115E-02  1.80179914E+01
  35   35   35     Po   84  --   2.47749032E+02  8.24263355E+01 -8.01607685E-02  1.79852803E+01
  36   36   36     Po   84  --   2.53357752E+02  8.24419634E+01 -9.65781906E-02  1.80580694E+01
  37   37   37     Po   84  --   2.60410010E+02  8.06656022E+01 -6.86054755E-02  1.80060161E+01
  38   38   38     Po   84  --   2.52116680E+02  9.53474522E+01 -1.51217189E-02  1.79204706E+01
  39   39   39     Po   84  --   2.69184658E+02  7.74612836E+01 -1.26301938E-01  1.80601974E+01
  40   40   40     Po   84  --   2.55963463E+02  7.87132991E+01 -1.10912719E-01  1.80428228E+01
------------------------------------------------------------------------------------------------
  Sum                            9.53171946E+03  2.75475353E+03  3.52159897E-09  5.92000002E+02
```

critic2 took 27.0 s, reading the grids included, with 16 threads (AMD EPYC).

| Element | Valence | Mean N | Hirshfeld charge (e) | Bader charge (e) |
| --- | --- | --- | --- | --- |
| Tl | 15 | 14.902 | +0.098 | +0.385 |
| Po | 18 | 18.017 | -0.017 | -0.064 |
| P | 5 | 5.048 | -0.048 | -0.194 |

The nominal charges are oxidation states that were assumed with the composition, and not calculated, so they need not be this structure's. Against them the mean Bader charges are Tl +0.39 for +1 (39%), Po -0.06 for -2 (3%) and P -0.19 for +5 (the opposite sign).

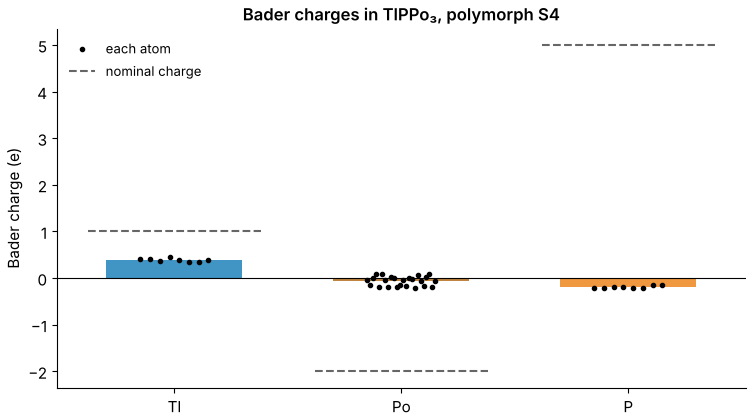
The Bader charge of each atom (dots) and each element's mean (bars), with the assumed nominal charges (dashed).

Neighbours are pairs with no third atom in the sphere that they span, and within 1.2 times either atom's nearest distance, with each distance scaled by the two covalent radii. A contact with under a fifth of the density of the densest one between the same elements is left out, as is one whose line dips twice. Along each pair's straight line the density of all electrons was interpolated, and its least value found. That lies close to the bond critical point of an unbent bond. It is low where closed shells touch, and higher where electrons are shared. Its place divides the distance into two radii.

| Pair | Distance (Å) | In the cell | Least density (e/Å³) | First radius (Å) | Second radius (Å) |
| --- | --- | --- | --- | --- | --- |
| P1–P4 | 2.162 | 1 | 0.836 | 1.08 | 1.08 |
| P2–P3 | 2.163 | 1 | 0.834 | 1.08 | 1.08 |
| P4–P5 | 2.163 | 1 | 0.834 | 1.08 | 1.08 |
| P3–P6 | 2.168 | 1 | 0.828 | 1.08 | 1.08 |
| P2–P7 | 2.170 | 1 | 0.822 | 1.11 | 1.06 |
| P5–P8 | 2.171 | 1 | 0.820 | 1.11 | 1.06 |
| P1–P8 | 2.172 | 1 | 0.818 | 1.11 | 1.06 |
| P6–P7 | 2.172 | 1 | 0.819 | 1.11 | 1.06 |
| Po21–P6 | 2.752 | 1 | 0.391 | 1.40 | 1.35 |
| Po3–P1 | 2.782 | 1 | 0.373 | 1.42 | 1.36 |
| Po24–P4 | 2.786 | 1 | 0.358 | 1.39 | 1.39 |
| Po9–P2 | 2.795 | 1 | 0.365 | 1.43 | 1.37 |
| Po24–P3 | 2.808 | 1 | 0.345 | 1.40 | 1.40 |
| Po15–P5 | 2.818 | 1 | 0.352 | 1.44 | 1.38 |
| Po18–P2 | 2.832 | 1 | 0.340 | 1.42 | 1.42 |
| Po6–P6 | 2.849 | 1 | 0.333 | 1.42 | 1.42 |
| Po18–P5 | 2.854 | 1 | 0.327 | 1.43 | 1.43 |
| Po6–P1 | 2.860 | 1 | 0.326 | 1.43 | 1.43 |
| Po10–P4 | 2.947 | 1 | 0.279 | 1.47 | 1.47 |
| Po16–P3 | 2.974 | 1 | 0.266 | 1.49 | 1.49 |
| Po4–P7 | 3.062 | 1 | 0.237 | 1.56 | 1.50 |
| Po22–P8 | 3.064 | 1 | 0.235 | 1.56 | 1.50 |
| Po10–Po17 | 3.112 | 1 | 0.288 | 1.52 | 1.59 |
| Po16–Po23 | 3.123 | 1 | 0.284 | 1.53 | 1.59 |
| Po22–Po5 | 3.145 | 1 | 0.278 | 1.57 | 1.57 |
| Po12–Po22 | 3.151 | 1 | 0.265 | 1.51 | 1.64 |
| Po11–Po4 | 3.167 | 1 | 0.269 | 1.58 | 1.58 |
| Po12–Po4 | 3.172 | 1 | 0.256 | 1.52 | 1.65 |
| Po1–Po8 | 3.174 | 1 | 0.253 | 1.59 | 1.59 |
| Po19–Po7 | 3.177 | 1 | 0.252 | 1.59 | 1.59 |
| Po13–Po20 | 3.214 | 1 | 0.239 | 1.61 | 1.61 |
| Po2–Po7 | 3.235 | 1 | 0.231 | 1.62 | 1.62 |
| Po15–Po3 | 3.236 | 1 | 0.233 | 1.62 | 1.62 |
| Po11–Po23 | 3.237 | 1 | 0.223 | 1.62 | 1.62 |
| Po18–Po6 | 3.238 | 1 | 0.234 | 1.62 | 1.62 |
| Po20–Po8 | 3.239 | 1 | 0.226 | 1.62 | 1.62 |
| Po21–Po9 | 3.249 | 1 | 0.228 | 1.62 | 1.62 |
| Po20–Po7 | 3.250 | 1 | 0.225 | 1.62 | 1.62 |
| Po17–Po5 | 3.255 | 1 | 0.216 | 1.63 | 1.63 |
| Po16–Po4 | 3.256 | 1 | 0.226 | 1.63 | 1.63 |
| Po1–Po13 | 3.259 | 1 | 0.222 | 1.63 | 1.63 |
| Po1–Po15 | 3.260 | 1 | 0.226 | 1.66 | 1.60 |
| Po14–Po2 | 3.265 | 1 | 0.215 | 1.63 | 1.63 |
| Po19–Po9 | 3.268 | 1 | 0.222 | 1.67 | 1.60 |
| Po14–Po2 | 3.269 | 1 | 0.214 | 1.63 | 1.63 |
| Po1–Po14 | 3.270 | 1 | 0.219 | 1.64 | 1.64 |
| Po1–Po13 | 3.270 | 1 | 0.218 | 1.64 | 1.64 |
| Po10–Po22 | 3.271 | 1 | 0.221 | 1.64 | 1.64 |
| Po21–Po7 | 3.271 | 1 | 0.219 | 1.60 | 1.67 |
| Po17–Po5 | 3.277 | 1 | 0.209 | 1.64 | 1.64 |
| Po19–Po8 | 3.277 | 1 | 0.216 | 1.64 | 1.64 |
| Po21–Po9 | 3.279 | 1 | 0.217 | 1.64 | 1.64 |
| Po10–Po22 | 3.283 | 1 | 0.217 | 1.64 | 1.64 |
| Po14–Po19 | 3.285 | 1 | 0.215 | 1.64 | 1.64 |
| Po20–Po8 | 3.289 | 1 | 0.209 | 1.64 | 1.64 |
| Po11–Po23 | 3.291 | 1 | 0.203 | 1.65 | 1.65 |
| Po15–Po3 | 3.292 | 1 | 0.212 | 1.65 | 1.65 |
| Po18–Po6 | 3.294 | 1 | 0.213 | 1.65 | 1.65 |
| Po13–Po3 | 3.297 | 1 | 0.211 | 1.68 | 1.62 |
| Po16–Po4 | 3.298 | 1 | 0.212 | 1.65 | 1.65 |
| Po13–Po2 | 3.301 | 1 | 0.208 | 1.65 | 1.65 |
| Po19–Po7 | 3.351 | 1 | 0.190 | 1.68 | 1.68 |
| Po13–Po5 | 3.570 | 1 | 0.132 | 1.82 | 1.75 |
| Po19–Po23 | 3.594 | 1 | 0.125 | 1.83 | 1.76 |
| Po1–Po17 | 3.611 | 1 | 0.121 | 1.84 | 1.77 |
| Po11–Po7 | 3.619 | 1 | 0.122 | 1.77 | 1.85 |
| Tl4–P8 | 3.115 | 1 | 0.177 | 1.53 | 1.59 |
| Tl4–P7 | 3.116 | 1 | 0.177 | 1.53 | 1.59 |
| Tl7–Po12 | 3.231 | 1 | 0.198 | 1.55 | 1.68 |
| Tl7–Po24 | 3.293 | 1 | 0.182 | 1.55 | 1.75 |
| Tl7–Po12 | 3.299 | 1 | 0.177 | 1.58 | 1.72 |
| Tl1–Po6 | 3.367 | 1 | 0.166 | 1.58 | 1.78 |
| Tl7–Po10 | 3.404 | 1 | 0.151 | 1.60 | 1.80 |
| Tl5–Po14 | 3.431 | 1 | 0.140 | 1.61 | 1.82 |
| Tl8–Po20 | 3.490 | 1 | 0.126 | 1.64 | 1.85 |
| Tl7–Po16 | 3.495 | 1 | 0.130 | 1.64 | 1.85 |
| Tl2–Po2 | 3.501 | 1 | 0.122 | 1.65 | 1.86 |
| Tl6–Po11 | 3.508 | 1 | 0.124 | 1.65 | 1.86 |
| Tl5–Po2 | 3.509 | 1 | 0.123 | 1.65 | 1.86 |
| Tl8–Po8 | 3.536 | 1 | 0.116 | 1.66 | 1.87 |
| Tl5–Po23 | 3.544 | 1 | 0.115 | 1.67 | 1.88 |
| Tl6–Po23 | 3.548 | 1 | 0.117 | 1.67 | 1.88 |
| Tl2–Po14 | 3.553 | 1 | 0.113 | 1.67 | 1.88 |
| Tl2–Po9 | 3.564 | 1 | 0.113 | 1.68 | 1.89 |
| Tl1–Po16 | 3.570 | 1 | 0.113 | 1.68 | 1.89 |
| Tl3–Po20 | 3.570 | 1 | 0.113 | 1.68 | 1.89 |
| Tl2–Po15 | 3.572 | 1 | 0.112 | 1.68 | 1.89 |
| Tl5–Po5 | 3.572 | 1 | 0.111 | 1.68 | 1.89 |
| Tl1–Po10 | 3.588 | 1 | 0.109 | 1.69 | 1.90 |
| Tl5–Po11 | 3.588 | 1 | 0.107 | 1.69 | 1.90 |
| Tl8–Po24 | 3.600 | 1 | 0.106 | 1.73 | 1.87 |
| Tl6–Po8 | 3.604 | 1 | 0.108 | 1.69 | 1.91 |
| Tl4–Po24 | 3.609 | 1 | 0.106 | 1.70 | 1.91 |
| Tl3–Po17 | 3.610 | 1 | 0.106 | 1.70 | 1.91 |
| Tl1–Po22 | 3.618 | 1 | 0.098 | 1.74 | 1.88 |
| Tl4–Po24 | 3.633 | 1 | 0.102 | 1.71 | 1.93 |
| Tl2–Po21 | 3.637 | 1 | 0.100 | 1.71 | 1.93 |
| Tl1–Po4 | 3.639 | 1 | 0.094 | 1.75 | 1.89 |
| Tl3–Po5 | 3.641 | 1 | 0.101 | 1.71 | 1.93 |
| Tl5–Po17 | 3.643 | 1 | 0.098 | 1.71 | 1.93 |
| Tl6–Po20 | 3.644 | 1 | 0.101 | 1.71 | 1.93 |
| Tl8–Po3 | 3.659 | 1 | 0.098 | 1.72 | 1.94 |
| Tl2–Po3 | 3.660 | 1 | 0.096 | 1.72 | 1.94 |
| Tl3–Po8 | 3.666 | 1 | 0.097 | 1.72 | 1.94 |
| Tl8–Po21 | 3.684 | 1 | 0.094 | 1.73 | 1.95 |
| Tl8–Po15 | 3.692 | 1 | 0.093 | 1.74 | 1.96 |
| Tl8–Po9 | 3.697 | 1 | 0.092 | 1.74 | 1.96 |
| Tl6–Po12 | 3.706 | 1 | 0.095 | 1.74 | 1.96 |
| Tl3–Po12 | 3.707 | 1 | 0.095 | 1.74 | 1.96 |
| Tl2–Po6 | 3.783 | 1 | 0.077 | 1.78 | 2.00 |
| Tl2–Po18 | 3.794 | 1 | 0.080 | 1.78 | 2.01 |
| Tl3–Po11 | 3.809 | 1 | 0.078 | 1.79 | 2.02 |
| Tl4–Po3 | 4.057 | 1 | 0.051 | 1.91 | 2.15 |
| Tl4–Po9 | 4.084 | 1 | 0.049 | 1.92 | 2.16 |
| Tl4–Po15 | 4.090 | 1 | 0.048 | 1.92 | 2.17 |
| Tl4–Po21 | 4.107 | 1 | 0.047 | 1.93 | 2.18 |
| Tl3–Tl6 | 3.231 | 1 | 0.144 | 1.62 | 1.62 |
| Tl3–Tl6 | 3.329 | 1 | 0.123 | 1.66 | 1.66 |
| Tl6–Tl7 | 3.790 | 1 | 0.060 | 1.90 | 1.90 |
| Tl3–Tl7 | 3.818 | 1 | 0.057 | 1.91 | 1.91 |
| Tl4–Tl8 | 3.822 | 1 | 0.052 | 1.91 | 1.91 |
| Tl4–Tl8 | 3.868 | 1 | 0.049 | 1.93 | 1.93 |

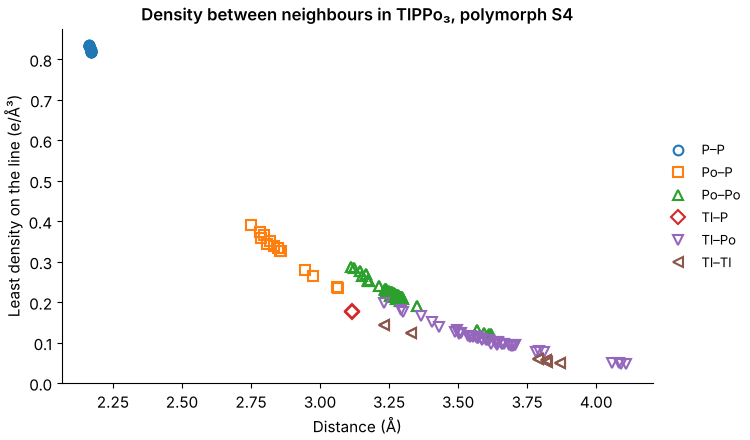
The least electron density on the straight line between each pair of neighbours, against their distance.

This is the density in e/Å³ along the densest contact of each pair of elements, against the share of the way from the first atom to the second.

| Share | P–P, 2.16 Å | Po–P, 2.75 Å | Po–Po, 3.11 Å | Tl–P, 3.11 Å | Tl–Po, 3.23 Å | Tl–Tl, 3.23 Å |
| --- | --- | --- | --- | --- | --- | --- |
| 0.15 | 13.5 | 25.2 | 18 | 16.5 | 14.8 | 14.8 |
| 0.20 | 3.5 | 10.3 | 6.22 | 6.43 | 5.55 | 5.54 |
| 0.25 | 1.39 | 3.95 | 2.21 | 2.45 | 2.07 | 2.08 |
| 0.30 | 1 | 1.67 | 0.978 | 1.02 | 0.882 | 0.878 |
| 0.35 | 0.921 | 0.87 | 0.551 | 0.493 | 0.446 | 0.43 |
| 0.40 | 0.879 | 0.557 | 0.377 | 0.278 | 0.271 | 0.244 |
| 0.45 | 0.849 | 0.429 | 0.304 | 0.195 | 0.207 | 0.165 |
| 0.50 | 0.836 | 0.391 | 0.288 | 0.177 | 0.201 | 0.144 |
| 0.55 | 0.846 | 0.41 | 0.317 | 0.204 | 0.24 | 0.166 |
| 0.60 | 0.873 | 0.476 | 0.401 | 0.271 | 0.332 | 0.245 |
| 0.65 | 0.913 | 0.587 | 0.582 | 0.385 | 0.511 | 0.432 |
| 0.70 | 0.994 | 0.722 | 1 | 0.549 | 0.884 | 0.878 |
| 0.75 | 1.38 | 0.873 | 2.21 | 0.738 | 1.89 | 2.07 |
| 0.80 | 3.5 | 1.27 | 6.21 | 0.974 | 5.25 | 5.54 |
| 0.85 | 13.5 | 4.35 | 18 | 2.37 | 16.1 | 14.8 |

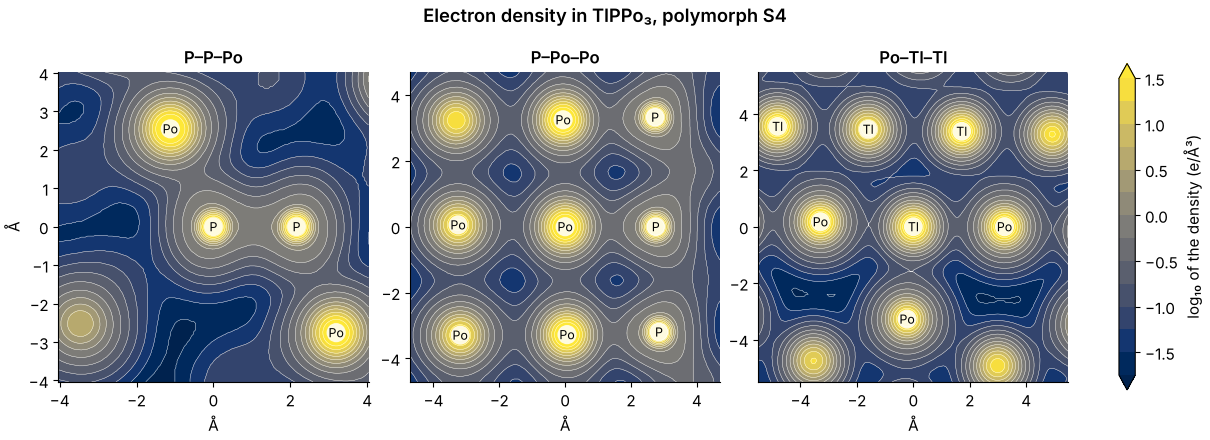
The density of all electrons in planes through P–P–Po, P–Po–Po and Po–Tl–Tl, with contours a quarter of a decade apart. Atoms within 0.35 Å of a plane are labelled.

The electron localisation function, ELF, is near 1 where electrons pair, 0.5 in a uniform gas, and near 0 between closed shells. It was found from the smooth valence orbitals on a grid of 40×80×100 points, so it is only qualitative near a nucleus, and means nothing inside the cores. These are its values along the same lines.

| Share | P–P | Po–P | Po–Po | Tl–P | Tl–Po | Tl–Tl |
| --- | --- | --- | --- | --- | --- | --- |
| 0.25 | 0.67 | 0.28 | 0.39 | 0.25 | 0.29 | 0.29 |
| 0.30 | 0.81 | 0.42 | 0.47 | 0.36 | 0.39 | 0.40 |
| 0.35 | 0.87 | 0.44 | 0.43 | 0.34 | 0.35 | 0.38 |
| 0.40 | 0.89 | 0.39 | 0.42 | 0.24 | 0.27 | 0.28 |
| 0.45 | 0.89 | 0.40 | 0.47 | 0.19 | 0.26 | 0.19 |
| 0.50 | 0.89 | 0.52 | 0.51 | 0.26 | 0.33 | 0.14 |
| 0.55 | 0.89 | 0.68 | 0.54 | 0.49 | 0.48 | 0.19 |
| 0.60 | 0.88 | 0.81 | 0.51 | 0.77 | 0.54 | 0.29 |
| 0.65 | 0.86 | 0.89 | 0.48 | 0.90 | 0.54 | 0.38 |
| 0.70 | 0.80 | 0.91 | 0.51 | 0.93 | 0.56 | 0.40 |
| 0.75 | 0.65 | 0.90 | 0.40 | 0.93 | 0.47 | 0.28 |

| Pair | Mean ELF where the density is least |
| --- | --- |
| P–P | 0.89 |
| Po–P | 0.48 |
| Po–Po | 0.40 |
| Tl–P | 0.23 |
| Tl–Po | 0.16 |
| Tl–Tl | 0.09 |

Its maxima above 0.6 that lie over 0.45 Å from every nucleus mark bonding pairs, lone pairs, or the closed outer shell of an anion or a cation. One this close to a heavy atom can lie inside its core. In a void with almost no density the function is unreliable. Those over 0.5 Å beyond the nearest atom's covalent radius aren't listed. This is the highest beside each site.

| Nearest site | ELF | Fractional position | Distance (Å) | Next nearest | Its distance (Å) |
| --- | --- | --- | --- | --- | --- |
| P8 | 0.95 | 0.950 0.800 0.040 | 0.86 | Tl4 | 2.37 |
| P7 | 0.95 | 0.950 0.050 0.040 | 0.93 | Tl4 | 2.32 |
| P3 | 0.93 | 0.425 0.150 0.970 | 0.86 | Po16 | 2.12 |
| P4 | 0.93 | 0.425 0.700 0.970 | 0.88 | Po10 | 2.07 |
| P6 | 0.93 | 0.725 0.275 0.080 | 0.85 | Po6 | 2.00 |
| P1 | 0.93 | 0.725 0.588 0.080 | 0.76 | Po6 | 2.10 |
| P2 | 0.92 | 0.200 0.275 0.070 | 0.85 | Po18 | 1.99 |
| P5 | 0.92 | 0.200 0.588 0.070 | 0.76 | Po18 | 2.10 |
| Po18 | 0.81 | 0.175 0.425 0.960 | 1.59 | Tl1 | 3.33 |
| Po10 | 0.76 | 0.375 0.550 0.860 | 1.53 | Tl1 | 2.65 |
| Po16 | 0.76 | 0.400 0.312 0.860 | 1.54 | Tl1 | 2.50 |
| Po15 | 0.75 | 0.250 0.788 0.240 | 1.46 | Tl8 | 2.53 |
| Po21 | 0.75 | 0.775 0.075 0.240 | 1.43 | Tl8 | 2.59 |
| Po3 | 0.75 | 0.775 0.788 0.240 | 1.44 | Tl8 | 2.55 |
| Po12 | 0.75 | 0.900 0.925 0.930 | 1.44 | P8 | 2.99 |
| Po9 | 0.75 | 0.225 0.075 0.240 | 1.42 | Tl8 | 2.70 |
| Po6 | 0.75 | 0.775 0.425 0.150 | 1.49 | Tl2 | 2.75 |
| Po5 | 0.74 | 0.825 0.562 0.660 | 1.45 | Tl5 | 2.61 |
| Po11 | 0.73 | 0.825 0.300 0.660 | 1.47 | Tl5 | 2.58 |
| Po17 | 0.73 | 0.400 0.575 0.640 | 1.44 | Tl5 | 2.65 |
| Po14 | 0.73 | 0.375 0.438 0.540 | 1.44 | Tl5 | 2.48 |
| Po23 | 0.72 | 0.400 0.300 0.650 | 1.46 | Tl5 | 2.53 |
| Po2 | 0.72 | 0.825 0.425 0.360 | 1.48 | Tl2 | 2.52 |
| Po24 | 0.71 | 0.675 0.925 0.040 | 1.46 | Tl4 | 2.47 |
| Po8 | 0.71 | 0.225 0.925 0.370 | 1.41 | Tl8 | 2.76 |
| Po20 | 0.70 | 0.850 0.925 0.370 | 1.41 | Tl8 | 2.65 |
| Po4 | 0.68 | 0.950 0.275 0.880 | 1.40 | Tl1 | 2.59 |
| Po22 | 0.67 | 0.950 0.588 0.880 | 1.41 | Tl1 | 2.59 |

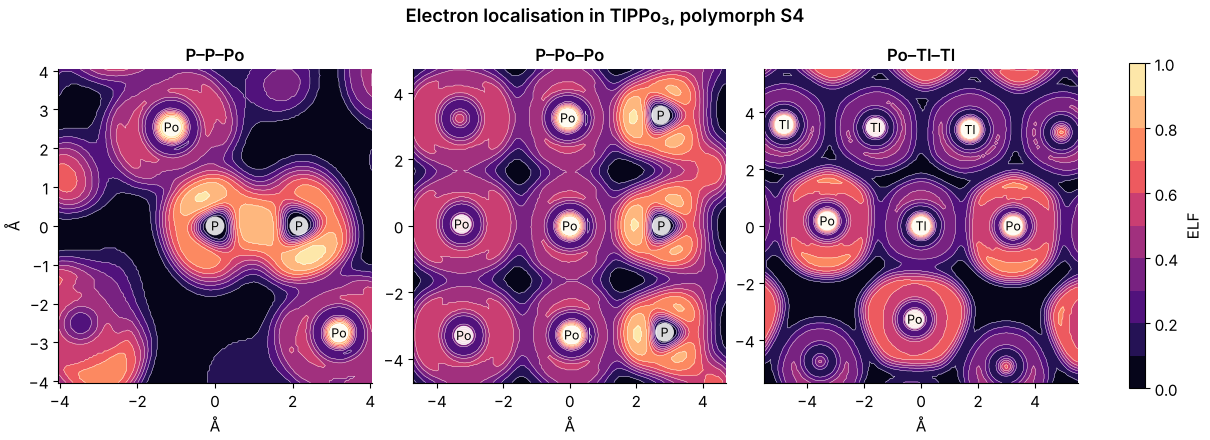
The electron localisation function of the valence electrons in planes through P–P–Po, P–Po–Po and Po–Tl–Tl. Atoms within 0.35 Å of a plane are labelled, and values inside their cores mean nothing. Any specks or ragged edges where the density is low are numerical noise.

VASP averages an electron's electrostatic energy in the smooth density over a small sphere round each nucleus. Between atoms of one element, a lower energy tends to bind the core electrons more tightly. It isn't a core level, which also feels exchange and correlation, and the true shape of the atom's own shells inside its sphere. So calculated core levels can split by more or less. These are VASP's values in eV, with the atoms in order of atomic number.

```
 average (electrostatic) potential at core
       1-136.3932       2-136.3368       3-136.1480       4-136.1698       5-136.2995
       6-136.4081       7-135.8977       8-135.8811       9 -57.0082      10 -56.4841
      11 -56.7812      12 -56.6719      13 -56.5964      14 -56.7870      15 -56.6959
      16 -56.6450      17 -66.5591      18 -66.1355      19 -66.2529      20 -66.8210
      21 -66.1932      22 -66.3756      23 -66.5521      24 -66.1715      25 -66.2601
      26 -66.5084      27 -66.2004      28 -66.0364      29 -66.5469      30 -66.1253
      31 -66.2502      32 -66.4762      33 -66.1598      34 -66.1561      35 -66.5101
      36 -66.2002      37 -66.2724      38 -66.8325      39 -66.1874      40 -65.9887
```

| Site | Energy at the core (eV) | Below the element's mean (eV) | Madelung potential of the Bader charges (V) | Of the nominal charges (V) |
| --- | --- | --- | --- | --- |
| Tl1 | -57.008 | +0.30 | -1.51 | +9.51 |
| Tl2 | -56.484 | -0.22 | -2.63 | -5.11 |
| Tl3 | -56.781 | +0.07 | -0.88 | -51.59 |
| Tl4 | -56.672 | -0.04 | -2.66 | +58.73 |
| Tl5 | -56.596 | -0.11 | -2.15 | -57.86 |
| Tl6 | -56.787 | +0.08 | -0.88 | -51.53 |
| Tl7 | -56.696 | -0.01 | -1.34 | +11.82 |
| Tl8 | -56.645 | -0.06 | -1.69 | +0.51 |
| Po1 | -66.559 | +0.24 | -0.39 | -47.39 |
| Po2 | -66.135 | -0.19 | +0.48 | -45.79 |
| Po3 | -66.253 | -0.07 | -0.29 | +28.83 |
| Po4 | -66.821 | +0.50 | -0.44 | +30.27 |
| Po5 | -66.193 | -0.13 | +1.57 | -36.43 |
| Po6 | -66.376 | +0.05 | -1.23 | +80.64 |
| Po7 | -66.552 | +0.23 | -0.31 | -46.96 |
| Po8 | -66.171 | -0.15 | +1.20 | -43.07 |
| Po9 | -66.260 | -0.06 | -0.35 | +28.96 |
| Po10 | -66.508 | +0.18 | +0.35 | +30.24 |
| Po11 | -66.200 | -0.12 | +1.70 | -35.76 |
| Po12 | -66.036 | -0.29 | +1.93 | +28.75 |
| Po13 | -66.547 | +0.22 | -0.30 | -47.53 |
| Po14 | -66.125 | -0.20 | +0.53 | -46.77 |
| Po15 | -66.250 | -0.07 | -0.32 | +28.13 |
| Po16 | -66.476 | +0.15 | +0.42 | +29.58 |
| Po17 | -66.160 | -0.16 | +1.70 | -35.73 |
| Po18 | -66.156 | -0.17 | -1.24 | +80.53 |
| Po19 | -66.510 | +0.19 | -0.26 | -46.92 |
| Po20 | -66.200 | -0.12 | +1.17 | -43.07 |
| Po21 | -66.272 | -0.05 | -0.39 | +29.08 |
| Po22 | -66.832 | +0.51 | -0.42 | +29.36 |
| Po23 | -66.187 | -0.14 | +1.66 | -35.86 |
| Po24 | -65.989 | -0.34 | -0.08 | +96.02 |
| P1 | -136.393 | +0.20 | -0.38 | +59.13 |
| P2 | -136.337 | +0.15 | -0.39 | +58.89 |
| P3 | -136.148 | -0.04 | -0.71 | +61.96 |
| P4 | -136.170 | -0.02 | -0.64 | +62.14 |
| P5 | -136.299 | +0.11 | -0.45 | +59.12 |
| P6 | -136.408 | +0.22 | -0.30 | +58.67 |
| P7 | -135.898 | -0.29 | -0.68 | +64.90 |
| P8 | -135.881 | -0.31 | -0.62 | +64.98 |

The Madelung potentials are Ewald sums over point charges at the other nuclei. A higher one binds electrons more tightly, but it leaves out the atom's own charge and the shapes of its neighbours, so it need not follow small shifts. Their energy, E = ½ Σ qV, is -0.09 eV per atom with the Bader charges and 29.32 with the nominal ones.

## Powder patterns and thermal motion of polymorph S4

DFT here is VASP in r²SCAN+rVV10.

The potential here is PET-MAD (pet-mad-s v1.6.0), an open one that learned r²SCAN and covers these elements. It has no spin–orbit coupling, and no bar covers that. Po is given a mass of 208.98, and the heat and damage of radioactive decay are left out.

A powder pattern is how a laboratory would recognise the phase. The lines' places follow from the cell by Bragg's law, λ = 2d sin θ, and their strengths from the structure factor F = Σ f·exp(−2π² g·U·g)·exp(2πi g·r), summed over the atoms. Here g is the reciprocal vector of length 1/d, r an atom's place, U its tensor of mean square displacements, and f its scattering strength. For X-rays f starts at the atomic number and falls with sin θ/λ, and for neutrons it's a fixed length, which doesn't grow with the atomic number. Both come from standard tables for neutral, natural atoms. The wavelength is set to λ = 1.5406 Å (copper Kα₁) throughout.

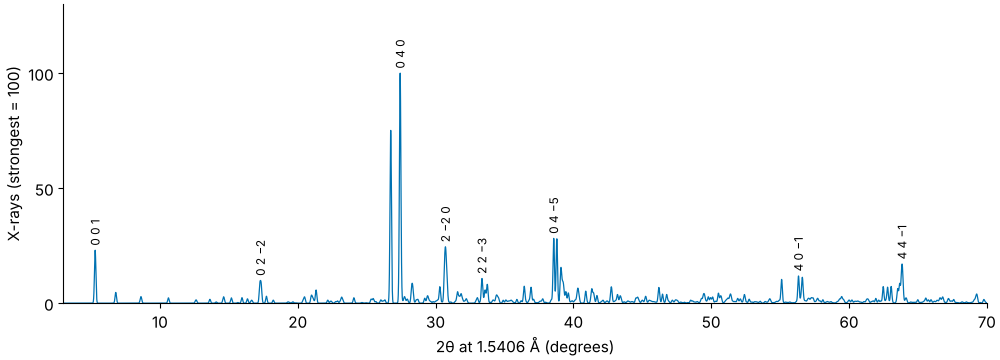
The calculated powder pattern of S4, for X-rays. Lines are given a full width of 0.12°, and some strong peaks are labelled, in the conventional cell of S4, by the reflection that adds the most at their top.

### Polymorph S4

DFT's static cell, in P1, has a = 6.528, b = 12.995 and c = 16.754 Å, with α = 90.3°, β = 96.3° and γ = 90.2°. No thermal expansion could be calculated for it, so that cell is used, and a warm sample's lines would shift.

Its harmonic phonons in PET-MAD aren't all real as interpolated, so no thermal factors are applied, and the lines at high angles are too strong.

#### The strongest X-ray line, worked through

For 0 4 0, d = 3.2488 Å, so 2θ = 27.43° and sin θ/λ = 0.1539 per Å. Each element's sum is over its atoms in the calculated cell of 40, and holds their phases.

| Element | f (electrons) | Sum, real part | Imaginary part |
| --- | --- | --- | --- |
| P | 11.52 | −0.996 | −4.009 |
| Tl | 72.58 | −1.300 | −7.766 |
| Po | 74.77 | −4.300 | −23.313 |

Adding f times each sum gives |F| = 2391.4 electrons. The line's strength is |F|² times the number of equivalent reflections, 2, times the Lorentz and polarisation factor (1 + cos²2θ)/(sin²θ·cos θ) = 32.7.

#### Lines

From 2θ = 3.1° to 70°, 202 distinct reflections reach 1% of the strongest for X-rays. These are the 150 strongest. Reflections that overlap are listed apart.

| h k l | d (Å) | 2θ (°) | Equivalents | X-ray F (electrons) | X-ray strength (strongest = 100) |
| --- | --- | --- | --- | --- | --- |
| 0 0 1 | 16.6508 | 5.30 | 2 | 239.7 | 28.6 |
| 0 1 0 | 12.9950 | 6.80 | 2 | 138.6 | 5.8 |
| 0 1 −1 | 10.2722 | 8.60 | 2 | 101.7 | 1.9 |
| 0 1 1 | 10.2168 | 8.65 | 2 | 103.0 | 2.0 |
| 0 0 2 | 8.3254 | 10.62 | 2 | 152.1 | 2.9 |
| 0 2 −1 | 6.0644 | 14.59 | 2 | 174.8 | 2.0 |
| 0 2 1 | 6.0416 | 14.65 | 2 | 176.6 | 2.0 |
| 1 0 1 | 5.8309 | 15.18 | 2 | 215.5 | 2.8 |
| 0 0 3 | 5.5503 | 15.96 | 2 | 234.7 | 3.0 |
| 1 0 −2 | 5.4158 | 16.35 | 2 | 213.0 | 2.3 |
| 0 2 −2 | 5.1361 | 17.25 | 2 | 449.9 | 9.3 |
| 0 2 2 | 5.1084 | 17.35 | 2 | 434.5 | 8.6 |
| 1 1 −2 | 4.9993 | 17.73 | 2 | 216.8 | 2.0 |
| −1 1 2 | 4.9988 | 17.73 | 2 | 197.5 | 1.7 |
| 1 0 2 | 4.8633 | 18.23 | 2 | 198.6 | 1.6 |
| 1 −2 1 | 4.3520 | 20.39 | 2 | 208.0 | 1.4 |
| 0 3 0 | 4.3317 | 20.49 | 2 | 210.8 | 1.4 |
| 1 2 1 | 4.3274 | 20.51 | 2 | 241.1 | 1.9 |
| 0 2 −3 | 4.2318 | 20.98 | 2 | 252.8 | 2.0 |
| 0 2 3 | 4.2086 | 21.09 | 2 | 266.4 | 2.2 |
| 0 0 4 | 4.1627 | 21.33 | 2 | 384.3 | 4.4 |
| −1 2 2 | 4.1598 | 21.34 | 2 | 223.1 | 1.5 |
| 1 0 3 | 4.0045 | 22.18 | 2 | 243.5 | 1.6 |
| 1 −1 3 | 3.8340 | 23.18 | 2 | 244.3 | 1.5 |
| 1 0 −4 | 3.6940 | 24.07 | 2 | 352.8 | 2.9 |
| 0 2 −4 | 3.5140 | 25.33 | 2 | 319.9 | 2.1 |
| 0 2 4 | 3.4962 | 25.46 | 2 | 313.2 | 2.0 |
| 1 0 4 | 3.3397 | 26.67 | 2 | 280.1 | 1.5 |
| 0 0 5 | 3.3302 | 26.75 | 2 | 2244.1 | 92.9 |
| 2 0 −1 | 3.2521 | 27.40 | 2 | 937.7 | 15.4 |
| 0 4 0 | 3.2488 | 27.43 | 2 | 2391.4 | 100.0 |
| 2 0 0 | 3.2438 | 27.47 | 2 | 951.5 | 15.8 |
| 1 2 −4 | 3.2149 | 27.73 | 2 | 371.6 | 2.4 |
| −1 2 4 | 3.2078 | 27.79 | 2 | 325.6 | 1.8 |
| 0 4 −1 | 3.1920 | 27.93 | 2 | 308.3 | 1.6 |
| −2 1 1 | 3.1571 | 28.24 | 2 | 430.2 | 3.0 |
| 2 1 −1 | 3.1526 | 28.29 | 2 | 431.5 | 3.1 |
| 2 −1 0 | 3.1503 | 28.31 | 2 | 500.8 | 4.1 |
| 2 1 0 | 3.1442 | 28.36 | 2 | 462.3 | 3.5 |
| 2 0 −2 | 3.1423 | 28.38 | 2 | 300.9 | 1.5 |
| 2 0 1 | 3.1199 | 28.59 | 2 | 306.2 | 1.5 |
| 1 0 −5 | 3.1054 | 28.72 | 2 | 297.6 | 1.4 |
| −2 1 2 | 3.0556 | 29.20 | 2 | 304.5 | 1.4 |
| 2 −1 1 | 3.0371 | 29.38 | 2 | 385.6 | 2.2 |
| 2 1 1 | 3.0302 | 29.45 | 2 | 391.1 | 2.3 |
| 2 0 −3 | 2.9460 | 30.31 | 2 | 782.7 | 8.7 |
| 2 0 2 | 2.9154 | 30.64 | 2 | 800.6 | 8.9 |
| −2 2 1 | 2.9118 | 30.68 | 2 | 914.3 | 11.5 |
| 2 −2 0 | 2.9071 | 30.73 | 2 | 837.7 | 9.6 |
| 2 2 −1 | 2.9046 | 30.76 | 2 | 930.2 | 11.9 |
| 2 2 0 | 2.8974 | 30.84 | 2 | 816.2 | 9.1 |
| −2 2 2 | 2.8310 | 31.58 | 2 | 511.4 | 3.4 |
| 2 2 −2 | 2.8267 | 31.63 | 2 | 467.5 | 2.8 |
| 2 −2 1 | 2.8180 | 31.73 | 2 | 471.6 | 2.8 |
| 2 2 1 | 2.8069 | 31.86 | 2 | 512.4 | 3.3 |
| 0 0 6 | 2.7751 | 32.23 | 2 | 367.5 | 1.7 |
| 2 0 −4 | 2.7079 | 33.05 | 2 | 372.5 | 1.6 |
| −2 2 3 | 2.6839 | 33.36 | 2 | 761.0 | 6.7 |
| 2 2 −3 | 2.6823 | 33.38 | 2 | 767.6 | 6.8 |
| 2 0 3 | 2.6747 | 33.48 | 2 | 358.6 | 1.5 |
| 2 −2 2 | 2.6656 | 33.59 | 2 | 775.2 | 6.8 |
| 2 2 2 | 2.6543 | 33.74 | 2 | 769.1 | 6.6 |
| 2 1 −4 | 2.6511 | 33.78 | 2 | 402.2 | 1.8 |
| −2 1 4 | 2.6509 | 33.79 | 2 | 425.8 | 2.0 |
| −2 3 1 | 2.6046 | 34.40 | 2 | 365.5 | 1.4 |
| 2 −3 0 | 2.6017 | 34.44 | 2 | 423.3 | 1.9 |
| 2 3 −1 | 2.5969 | 34.51 | 2 | 396.0 | 1.7 |
| 2 3 0 | 2.5913 | 34.59 | 2 | 405.6 | 1.7 |
| 0 4 −4 | 2.5680 | 34.91 | 2 | 383.6 | 1.5 |
| 0 4 4 | 2.5542 | 35.11 | 2 | 381.5 | 1.5 |
| 2 0 −5 | 2.4638 | 36.44 | 2 | 925.6 | 8.1 |
| 2 0 4 | 2.4317 | 36.94 | 2 | 928.7 | 7.9 |
| 0 0 7 | 2.3787 | 37.79 | 2 | 416.0 | 1.5 |
| 0 4 −5 | 2.3320 | 38.58 | 2 | 2019.7 | 34.1 |
| 0 4 5 | 2.3190 | 38.80 | 2 | 2025.2 | 33.8 |
| 2 2 −5 | 2.3044 | 39.06 | 2 | 715.8 | 4.2 |
| −2 2 5 | 2.3030 | 39.08 | 2 | 722.7 | 4.2 |
| −2 4 1 | 2.3020 | 39.10 | 2 | 863.3 | 6.0 |
| 2 −4 0 | 2.3002 | 39.13 | 2 | 867.8 | 6.1 |
| 2 4 −1 | 2.2949 | 39.23 | 2 | 858.5 | 5.9 |
| 2 4 0 | 2.2907 | 39.30 | 2 | 877.1 | 6.2 |
| 2 −2 4 | 2.2822 | 39.45 | 2 | 771.8 | 4.7 |
| 2 2 4 | 2.2727 | 39.63 | 2 | 777.2 | 4.8 |
| 0 2 −7 | 2.2377 | 40.27 | 2 | 598.6 | 2.7 |
| 2 0 −6 | 2.2343 | 40.34 | 2 | 908.8 | 6.3 |
| 0 2 7 | 2.2297 | 40.42 | 2 | 578.9 | 2.5 |
| 2 0 5 | 2.2050 | 40.89 | 2 | 903.1 | 6.0 |
| −2 4 3 | 2.1832 | 41.32 | 2 | 737.1 | 3.9 |
| 2 4 −3 | 2.1815 | 41.36 | 2 | 721.4 | 3.7 |
| 2 −4 2 | 2.1760 | 41.46 | 2 | 741.7 | 3.9 |
| 2 4 2 | 2.1637 | 41.71 | 2 | 748.7 | 3.9 |
| 2 2 −6 | 2.1139 | 42.74 | 2 | 797.4 | 4.2 |
| −2 2 6 | 2.1118 | 42.79 | 2 | 801.2 | 4.3 |
| 2 −2 5 | 2.0922 | 43.21 | 2 | 714.0 | 3.3 |
| 2 2 5 | 2.0839 | 43.39 | 2 | 711.5 | 3.3 |
| 2 −5 0 | 2.0324 | 44.54 | 2 | 517.2 | 1.6 |
| 2 0 6 | 2.0022 | 45.25 | 2 | 492.1 | 1.4 |
| 2 4 −5 | 1.9640 | 46.18 | 2 | 903.1 | 4.6 |
| −2 4 5 | 1.9622 | 46.23 | 2 | 886.2 | 4.4 |
| 2 −4 4 | 1.9527 | 46.47 | 2 | 903.8 | 4.5 |
| 2 4 4 | 1.9408 | 46.77 | 2 | 892.3 | 4.3 |
| 2 0 −8 | 1.8470 | 49.30 | 2 | 671.0 | 2.2 |
| 2 4 −6 | 1.8423 | 49.43 | 2 | 839.1 | 3.4 |
| −2 4 6 | 1.8395 | 49.51 | 2 | 819.8 | 3.2 |
| 2 −4 5 | 1.8300 | 49.79 | 2 | 832.6 | 3.3 |
| 2 0 7 | 1.8244 | 49.95 | 2 | 729.3 | 2.5 |
| 2 4 5 | 1.8190 | 50.11 | 2 | 813.7 | 3.1 |
| −2 6 1 | 1.8052 | 50.52 | 2 | 752.0 | 2.6 |
| 2 −6 0 | 1.8047 | 50.53 | 2 | 724.1 | 2.4 |
| 2 6 −1 | 1.8001 | 50.67 | 2 | 802.0 | 2.9 |
| 2 6 0 | 1.7978 | 50.74 | 2 | 660.3 | 2.0 |
| 2 2 −8 | 1.7778 | 51.35 | 2 | 679.8 | 2.0 |
| −2 2 8 | 1.7754 | 51.43 | 2 | 677.9 | 2.0 |
| 2 −2 7 | 1.7595 | 51.93 | 2 | 701.2 | 2.1 |
| 2 2 7 | 1.7535 | 52.12 | 2 | 699.8 | 2.1 |
| −2 6 3 | 1.7457 | 52.37 | 2 | 652.4 | 1.8 |
| 2 6 −3 | 1.7443 | 52.41 | 2 | 666.0 | 1.9 |
| 2 −6 2 | 1.7433 | 52.44 | 2 | 672.8 | 1.9 |
| 2 6 2 | 1.7339 | 52.75 | 2 | 662.5 | 1.8 |
| 2 0 −9 | 1.6895 | 54.25 | 2 | 625.1 | 1.5 |
| 0 0 10 | 1.6651 | 55.11 | 2 | 1792.6 | 12.0 |
| 4 0 −1 | 1.6318 | 56.34 | 2 | 2011.4 | 14.4 |
| 2 6 −5 | 1.6274 | 56.50 | 2 | 636.1 | 1.4 |
| −2 6 5 | 1.6259 | 56.56 | 2 | 664.8 | 1.6 |
| 0 8 0 | 1.6244 | 56.62 | 2 | 1859.3 | 12.2 |
| 2 −6 4 | 1.6225 | 56.69 | 2 | 692.6 | 1.7 |
| 2 6 4 | 1.6122 | 57.08 | 2 | 714.6 | 1.8 |
| −2 4 8 | 1.6039 | 57.41 | 2 | 664.4 | 1.5 |
| 2 −4 7 | 1.5953 | 57.75 | 2 | 669.4 | 1.5 |
| 2 4 7 | 1.5863 | 58.10 | 2 | 713.3 | 1.7 |
| 2 0 −10 | 1.5527 | 59.49 | 2 | 731.1 | 1.7 |
| 2 0 9 | 1.5357 | 60.21 | 2 | 735.5 | 1.7 |
| 2 2 9 | 1.4923 | 62.15 | 2 | 712.3 | 1.4 |
| 0 4 −10 | 1.4852 | 62.49 | 2 | 1694.9 | 8.1 |
| 0 4 10 | 1.4785 | 62.80 | 2 | 1698.4 | 8.0 |
| 4 0 −6 | 1.4730 | 63.06 | 2 | 1761.2 | 8.6 |
| 0 8 −5 | 1.4632 | 63.53 | 2 | 1632.3 | 7.2 |
| −4 4 1 | 1.4603 | 63.67 | 2 | 1877.6 | 9.5 |
| 4 0 4 | 1.4577 | 63.80 | 2 | 1740.7 | 8.2 |
| 0 8 5 | 1.4568 | 63.85 | 2 | 1642.6 | 7.3 |
| 4 4 −1 | 1.4560 | 63.88 | 2 | 1865.7 | 9.3 |
| −2 8 1 | 1.4550 | 63.93 | 2 | 726.5 | 1.4 |
| 2 −8 0 | 1.4549 | 63.94 | 2 | 729.5 | 1.4 |
| 2 8 0 | 1.4500 | 64.18 | 2 | 741.4 | 1.5 |
| 2 0 −11 | 1.4338 | 64.99 | 2 | 768.4 | 1.5 |
| 2 0 10 | 1.4190 | 65.76 | 2 | 775.1 | 1.5 |
| 2 8 −5 | 1.3568 | 69.19 | 2 | 824.4 | 1.5 |
| −2 8 5 | 1.3555 | 69.26 | 2 | 803.3 | 1.5 |
| 2 −8 4 | 1.3547 | 69.31 | 2 | 821.6 | 1.5 |
| 2 8 4 | 1.3468 | 69.77 | 2 | 807.9 | 1.5 |

### Limits

Texture, absorption, anomalous scattering and diffuse scattering are left out. No thermal factors or expansion could be calculated for S4, since too many of its interpolated phonons in PET-MAD are imaginary. No neutron scattering length is tabulated for Po in pymatgen, so there is no neutron pattern.

DFT did not finish relaxing S4, so its peaks' angles, and their shifts in PET-MAD's cell, are for a cell that isn't at DFT's minimum.

## Fermi surface and conduction of TlPPo3 (S4)

The bands are VASP's, in r²SCAN, with a Hubbard U where the polymorph has one.

The values are those of state S4, which stands for the polymorph.

The cell, in Å, is the one relaxed in r²SCAN+rVV10, with 40 atoms. Tensors are in its Cartesian frame.

```
    6.5276     0.0000     0.0000
   -0.0463    12.9952     0.0000
   -1.8517    -0.0928    16.6508
```

The density was found in r²SCAN without spin polarisation or U, in VASP, with plane waves to 500 eV on a 5×3×2 mesh. The levels were then calculated on a 10×6×4 mesh, at 124 distinct points, and BoltzTraP2's Fourier series carried them to a 75×45×33 one. All that took 5707 s on 60 CPUs (AMD EPYC). These are the levels of the 8 bands that come nearest to the Fermi level, in eV from VASP's value of it, at the 120 points where one is nearest.

| k | Band 292 | Band 293 | Band 294 | Band 295 | Band 296 | Band 299 | Band 301 | Band 302 |
| --- | --- | --- | --- | --- | --- | --- | --- | --- |
| (0.1, 0.5, 0.25) | −0.095 | 0.000 | 0.651 | 0.731 | 0.822 | 1.330 | 1.539 | 1.567 |
| (0, 0.5, 0.5) | 0.000 | 0.104 | 0.326 | 0.340 | 0.669 | 1.316 | 1.579 | 1.594 |
| (0, 0.167, 0) | −0.195 | −0.103 | −0.002 | 0.566 | 0.782 | 1.426 | 1.593 | 1.727 |
| (0.1, 0.5, 0) | −0.070 | −0.003 | 0.676 | 0.783 | 1.100 | 1.458 | 1.667 | 1.698 |
| (0, 0.167, 0.25) | −0.146 | −0.076 | −0.004 | 0.564 | 0.655 | 1.248 | 1.471 | 1.683 |
| (0, −0.167, 0.25) | −0.153 | −0.073 | −0.004 | 0.565 | 0.659 | 1.252 | 1.477 | 1.682 |
| (0.3, 0.333, 0.5) | −0.160 | −0.029 | −0.006 | 0.044 | 0.164 | 0.654 | 0.741 | 0.870 |
| (−0.4, 0.167, 0) | −0.648 | −0.620 | −0.522 | −0.427 | −0.327 | −0.159 | −0.061 | −0.007 |
| (0, 0.5, 0.25) | −0.007 | 0.083 | 0.630 | 0.724 | 0.842 | 1.389 | 1.638 | 1.657 |
| (−0.3, 0.333, 0) | −0.406 | −0.232 | −0.025 | 0.008 | 0.133 | 0.661 | 0.937 | 1.018 |
| (0.3, 0, 0) | −0.453 | −0.274 | −0.113 | −0.030 | 0.009 | 0.340 | 0.798 | 0.904 |
| (−0.4, 0.167, 0.25) | −0.626 | −0.523 | −0.397 | −0.333 | −0.318 | −0.128 | −0.009 | 0.102 |
| (0.4, 0, 0.5) | −0.553 | −0.542 | −0.421 | −0.387 | −0.294 | −0.073 | 0.009 | 0.190 |
| (0.2, 0.333, 0.5) | −0.163 | −0.103 | −0.009 | 0.492 | 0.526 | 1.216 | 1.291 | 1.341 |
| (−0.3, 0.333, 0.25) | −0.189 | −0.028 | 0.010 | 0.090 | 0.154 | 0.673 | 0.939 | 1.018 |
| (0, 0.5, 0) | −0.011 | 0.067 | 0.645 | 0.752 | 1.090 | 1.480 | 1.678 | 1.723 |
| (−0.2, 0.333, 0.5) | −0.166 | −0.118 | −0.011 | 0.487 | 0.528 | 1.237 | 1.288 | 1.332 |
| (−0.3, 0.333, 0.5) | −0.174 | −0.043 | −0.012 | 0.044 | 0.171 | 0.652 | 0.746 | 0.871 |
| (0.3, 0.333, 0) | −0.408 | −0.234 | −0.017 | 0.013 | 0.133 | 0.662 | 0.931 | 1.018 |
| (0.3, −0.333, 0.25) | −0.385 | −0.273 | −0.028 | 0.013 | 0.156 | 0.677 | 0.874 | 0.946 |
| (−0.3, −0.333, 0.25) | −0.192 | −0.021 | 0.013 | 0.098 | 0.146 | 0.670 | 0.936 | 1.017 |
| (0.2, 0.167, 0.5) | −0.233 | 0.013 | 0.140 | 0.334 | 0.484 | 1.042 | 1.229 | 1.315 |
| (−0.3, 0, 0.25) | −0.386 | −0.277 | −0.074 | 0.014 | 0.024 | 0.332 | 0.813 | 0.899 |
| (0.3, 0.333, 0.25) | −0.370 | −0.272 | −0.017 | 0.014 | 0.152 | 0.682 | 0.881 | 0.937 |
| (0.4, −0.167, 0.25) | −0.601 | −0.543 | −0.447 | −0.387 | −0.322 | −0.130 | −0.014 | 0.052 |
| (0.4, 0, 0) | −0.732 | −0.656 | −0.571 | −0.504 | −0.378 | −0.166 | −0.090 | −0.015 |
| (−0.1, 0, 0.25) | −0.275 | −0.091 | 0.015 | 0.106 | 0.630 | 1.213 | 1.496 | 1.626 |
| (−0.2, 0.167, 0.5) | −0.231 | 0.015 | 0.140 | 0.353 | 0.473 | 1.047 | 1.245 | 1.293 |
| (0.1, 0.333, 0) | −0.201 | −0.098 | −0.016 | 0.950 | 1.197 | 1.457 | 1.600 | 1.633 |
| (0.4, 0.167, 0.25) | −0.592 | −0.524 | −0.454 | −0.386 | −0.340 | −0.135 | −0.016 | 0.035 |
| (−0.3, 0.5, 0.25) | −0.096 | −0.016 | 0.042 | 0.083 | 0.251 | 0.740 | 0.938 | 1.028 |
| (0, 0.167, 0.5) | −0.086 | −0.017 | 0.130 | 0.331 | 0.382 | 1.203 | 1.400 | 1.659 |
| (−0.4, 0.333, 0.5) | −0.513 | −0.447 | −0.340 | −0.320 | −0.199 | −0.018 | 0.144 | 0.243 |
| (−0.1, 0.333, 0) | −0.204 | −0.092 | −0.019 | 0.948 | 1.199 | 1.456 | 1.609 | 1.641 |
| (0.4, 0.167, 0) | −0.645 | −0.615 | −0.524 | −0.425 | −0.355 | −0.155 | −0.069 | −0.021 |
| (0.3, 0.167, 0.25) | −0.406 | −0.253 | −0.074 | −0.021 | 0.076 | 0.319 | 0.771 | 0.873 |
| (0.4, 0.333, 0.5) | −0.518 | −0.442 | −0.362 | −0.314 | −0.203 | −0.021 | 0.145 | 0.250 |
| (0.3, −0.167, 0.25) | −0.401 | −0.257 | −0.067 | −0.023 | 0.090 | 0.310 | 0.775 | 0.863 |
| (0.4, 0.5, 0.5) | −0.556 | −0.440 | −0.370 | −0.290 | −0.253 | −0.024 | 0.180 | 0.230 |
| (−0.1, 0.5, 0.25) | −0.025 | 0.035 | 0.664 | 0.765 | 0.904 | 1.457 | 1.692 | 1.715 |
| (0.3, 0, 0.5) | −0.343 | −0.212 | −0.086 | 0.025 | 0.172 | 0.337 | 0.717 | 0.841 |
| (0.5, 0, 0.25) | −0.898 | −0.881 | −0.814 | −0.770 | −0.669 | −0.384 | −0.273 | −0.227 |
| (−0.1, 0.333, 0.5) | −0.166 | −0.076 | 0.026 | 0.378 | 0.425 | 1.427 | 1.489 | 1.617 |
| (0, 0, 0) | −0.248 | −0.112 | −0.027 | 0.037 | 0.690 | 1.355 | 1.572 | 1.721 |
| (0.4, 0.333, 0.25) | −0.601 | −0.536 | −0.478 | −0.456 | −0.320 | −0.061 | 0.119 | 0.235 |
| (0.1, 0.333, 0.5) | −0.160 | −0.076 | 0.027 | 0.380 | 0.423 | 1.409 | 1.488 | 1.615 |
| (0.1, 0, 0.5) | −0.262 | −0.115 | −0.028 | 0.296 | 0.372 | 1.173 | 1.355 | 1.650 |
| (0.3, 0, 0.25) | −0.413 | −0.251 | −0.190 | −0.069 | 0.029 | 0.322 | 0.823 | 0.861 |
| (0.4, 0, 0.25) | −0.693 | −0.575 | −0.514 | −0.431 | −0.357 | −0.146 | −0.051 | 0.029 |
| (0.1, 0.333, 0.25) | −0.204 | −0.126 | −0.029 | 0.728 | 0.876 | 1.388 | 1.498 | 1.603 |
| (0.3, 0.5, 0.5) | −0.187 | −0.063 | 0.029 | 0.089 | 0.229 | 0.656 | 0.872 | 0.956 |
| (0.5, 0.167, 0) | −0.852 | −0.835 | −0.803 | −0.757 | −0.640 | −0.449 | −0.305 | −0.250 |
| (0.3, 0.5, 0) | −0.386 | −0.326 | 0.031 | 0.071 | 0.270 | 0.745 | 0.934 | 1.026 |
| (0.1, −0.333, 0.25) | −0.207 | −0.122 | −0.032 | 0.733 | 0.867 | 1.396 | 1.492 | 1.619 |
| (0.4, −0.333, 0.25) | −0.600 | −0.508 | −0.499 | −0.462 | −0.313 | −0.062 | 0.119 | 0.229 |
| (−0.4, 0.167, 0.5) | −0.513 | −0.430 | −0.374 | −0.333 | −0.299 | −0.104 | 0.058 | 0.196 |
| (0, 0.333, 0.5) | −0.175 | −0.032 | 0.073 | 0.336 | 0.385 | 1.423 | 1.529 | 1.603 |
| (0.1, 0.167, 0) | −0.216 | −0.131 | −0.033 | 0.501 | 0.785 | 1.350 | 1.615 | 1.763 |
| (−0.1, 0.167, 0) | −0.216 | −0.121 | −0.034 | 0.512 | 0.786 | 1.346 | 1.621 | 1.746 |
| (−0.1, 0.333, 0.25) | −0.203 | −0.047 | 0.034 | 0.794 | 1.019 | 1.461 | 1.632 | 1.658 |
| (0.1, 0.167, 0.5) | −0.117 | −0.034 | 0.132 | 0.378 | 0.420 | 1.223 | 1.389 | 1.651 |
| (−0.1, −0.333, 0.25) | −0.197 | −0.049 | 0.035 | 0.804 | 1.009 | 1.438 | 1.629 | 1.655 |
| (−0.1, 0.167, 0.5) | −0.114 | −0.035 | 0.132 | 0.371 | 0.426 | 1.210 | 1.394 | 1.655 |
| (0, 0, 0.25) | −0.240 | −0.102 | −0.036 | 0.087 | 0.604 | 1.185 | 1.455 | 1.632 |
| (−0.4, 0, 0.25) | −0.638 | −0.586 | −0.464 | −0.374 | −0.358 | −0.144 | −0.036 | 0.161 |
| (−0.2, 0.5, 0.25) | −0.074 | −0.036 | 0.750 | 0.848 | 0.956 | 1.167 | 1.311 | 1.362 |
| (−0.4, −0.167, 0.25) | −0.626 | −0.497 | −0.409 | −0.353 | −0.313 | −0.114 | −0.036 | 0.092 |
| (−0.3, 0.167, 0) | −0.403 | −0.178 | −0.123 | −0.037 | 0.068 | 0.349 | 0.754 | 0.915 |
| (0, 0.333, 0.25) | −0.232 | −0.037 | 0.052 | 0.745 | 0.927 | 1.457 | 1.573 | 1.610 |
| (0.3, 0.5, 0.25) | −0.454 | −0.377 | 0.037 | 0.089 | 0.246 | 0.713 | 0.899 | 0.973 |
| (0.5, 0.5, 0.25) | −0.792 | −0.766 | −0.727 | −0.686 | −0.617 | −0.492 | −0.408 | −0.182 |
| (0, −0.333, 0.25) | −0.232 | −0.037 | 0.053 | 0.752 | 0.917 | 1.458 | 1.572 | 1.614 |
| (0.4, 0.5, 0.25) | −0.676 | −0.572 | −0.520 | −0.442 | −0.359 | −0.058 | 0.176 | 0.225 |
| (0.4, 0.167, 0.5) | −0.507 | −0.443 | −0.387 | −0.337 | −0.298 | −0.089 | 0.041 | 0.208 |
| (−0.4, 0.5, 0.25) | −0.640 | −0.582 | −0.519 | −0.307 | −0.268 | −0.041 | 0.163 | 0.221 |
| (0, 0, 0.5) | −0.220 | −0.088 | −0.040 | 0.298 | 0.336 | 1.145 | 1.356 | 1.592 |
| (0.3, 0.167, 0) | −0.418 | −0.177 | −0.132 | −0.041 | 0.057 | 0.356 | 0.750 | 0.910 |
| (0, 0.333, 0) | −0.231 | −0.045 | 0.042 | 0.940 | 1.195 | 1.501 | 1.612 | 1.641 |
| (0.1, 0.5, 0.5) | −0.050 | 0.042 | 0.366 | 0.381 | 0.701 | 1.324 | 1.554 | 1.585 |
| (−0.1, −0.167, 0.25) | −0.148 | −0.082 | 0.044 | 0.499 | 0.696 | 1.277 | 1.543 | 1.676 |
| (−0.1, 0.167, 0.25) | −0.148 | −0.075 | 0.045 | 0.511 | 0.689 | 1.271 | 1.543 | 1.687 |
| (−0.2, −0.333, 0.25) | −0.146 | −0.093 | 0.045 | 0.842 | 1.050 | 1.240 | 1.320 | 1.411 |
| (−0.3, 0.167, 0.25) | −0.310 | −0.145 | −0.047 | 0.071 | 0.117 | 0.325 | 0.759 | 0.921 |
| (−0.2, 0.333, 0.25) | −0.140 | −0.111 | 0.048 | 0.830 | 1.060 | 1.239 | 1.336 | 1.418 |
| (0.2, −0.167, 0.25) | −0.340 | −0.222 | −0.052 | 0.355 | 0.662 | 1.051 | 1.254 | 1.295 |
| (0.2, 0.167, 0.25) | −0.347 | −0.213 | −0.053 | 0.336 | 0.651 | 1.044 | 1.234 | 1.310 |
| (0.1, 0, 0) | −0.283 | −0.140 | −0.083 | 0.054 | 0.679 | 1.263 | 1.601 | 1.772 |
| (0.2, 0, 0) | −0.351 | −0.263 | −0.062 | 0.054 | 0.597 | 1.106 | 1.299 | 1.386 |
| (0.5, 0.167, 0.25) | −0.827 | −0.774 | −0.723 | −0.647 | −0.587 | −0.395 | −0.286 | −0.259 |
| (0.5, 0.333, 0.5) | −0.798 | −0.761 | −0.679 | −0.533 | −0.513 | −0.385 | −0.237 | −0.057 |
| (−0.3, −0.167, 0.25) | −0.320 | −0.150 | −0.059 | 0.063 | 0.106 | 0.330 | 0.758 | 0.911 |
| (0.5, −0.167, 0.25) | −0.834 | −0.768 | −0.735 | −0.634 | −0.589 | −0.379 | −0.296 | −0.239 |
| (0.5, 0.333, 0.25) | −0.805 | −0.791 | −0.749 | −0.685 | −0.578 | −0.424 | −0.360 | −0.234 |
| (0.5, −0.333, 0.25) | −0.831 | −0.787 | −0.753 | −0.660 | −0.582 | −0.420 | −0.353 | −0.234 |
| (−0.4, 0.333, 0.25) | −0.633 | −0.523 | −0.461 | −0.285 | −0.254 | −0.064 | 0.127 | 0.239 |
| (0.3, 0.167, 0.5) | −0.339 | −0.082 | 0.064 | 0.081 | 0.117 | 0.298 | 0.709 | 0.785 |
| (0.4, 0.333, 0) | −0.662 | −0.620 | −0.536 | −0.444 | −0.332 | −0.108 | 0.066 | 0.240 |
| (−0.3, 0.167, 0.5) | −0.343 | −0.073 | 0.067 | 0.091 | 0.111 | 0.297 | 0.722 | 0.781 |
| (0.5, 0.5, 0.5) | −0.760 | −0.753 | −0.700 | −0.620 | −0.549 | −0.462 | −0.207 | −0.196 |
| (0.2, 0.5, 0.5) | −0.145 | −0.069 | 0.469 | 0.489 | 0.790 | 1.163 | 1.230 | 1.325 |
| (−0.4, 0.333, 0) | −0.677 | −0.614 | −0.518 | −0.450 | −0.327 | −0.114 | 0.070 | 0.235 |
| (−0.2, 0.167, 0) | −0.300 | −0.155 | −0.072 | 0.355 | 0.740 | 1.180 | 1.293 | 1.394 |
| (−0.4, −0.333, 0.25) | −0.627 | −0.525 | −0.456 | −0.288 | −0.262 | −0.073 | 0.120 | 0.253 |
| (0.1, −0.167, 0.25) | −0.211 | −0.107 | −0.074 | 0.512 | 0.650 | 1.239 | 1.468 | 1.647 |
| (0.2, 0.167, 0) | −0.304 | −0.158 | −0.075 | 0.335 | 0.734 | 1.178 | 1.304 | 1.389 |
| (−0.2, 0, 0.25) | −0.362 | −0.201 | 0.076 | 0.193 | 0.588 | 1.248 | 1.329 | 1.357 |
| (0.2, 0, 0.5) | −0.321 | −0.216 | 0.076 | 0.292 | 0.459 | 1.028 | 1.233 | 1.307 |
| (0.1, 0.167, 0.25) | −0.217 | −0.103 | −0.077 | 0.499 | 0.646 | 1.239 | 1.466 | 1.638 |
| (0.2, 0.333, 0) | −0.238 | −0.145 | −0.093 | 0.916 | 1.054 | 1.247 | 1.338 | 1.404 |
| (0.5, 0, 0.5) | −0.874 | −0.811 | −0.772 | −0.638 | −0.547 | −0.386 | −0.262 | −0.205 |
| (0.1, 0, 0.25) | −0.301 | −0.187 | −0.122 | 0.094 | 0.591 | 1.149 | 1.440 | 1.674 |
| (0.4, 0.5, 0) | −0.731 | −0.665 | −0.537 | −0.442 | −0.436 | −0.119 | 0.153 | 0.197 |
| (−0.2, 0.167, 0.25) | −0.217 | −0.098 | 0.135 | 0.354 | 0.695 | 1.200 | 1.331 | 1.395 |
| (0.2, 0.333, 0.25) | −0.298 | −0.204 | −0.098 | 0.735 | 0.852 | 1.200 | 1.274 | 1.305 |
| (−0.2, −0.167, 0.25) | −0.218 | −0.104 | 0.130 | 0.336 | 0.701 | 1.194 | 1.329 | 1.400 |
| (−0.2, 0.333, 0) | −0.225 | −0.149 | −0.107 | 0.919 | 1.055 | 1.260 | 1.345 | 1.404 |
| (0.2, −0.333, 0.25) | −0.284 | −0.210 | −0.112 | 0.744 | 0.846 | 1.205 | 1.272 | 1.317 |
| (0.2, 0, 0.25) | −0.378 | −0.268 | −0.204 | 0.124 | 0.570 | 0.988 | 1.245 | 1.297 |
| (0.5, 0.167, 0.5) | −0.795 | −0.755 | −0.636 | −0.535 | −0.483 | −0.386 | −0.278 | −0.234 |
| (0.2, 0.5, 0) | −0.216 | −0.168 | 0.760 | 0.860 | 1.040 | 1.195 | 1.346 | 1.395 |

For the density VASP printed:

```
       N       E                     dE             d eps       ncg     rms          rms(c)
DAV:   1    -0.192195481079E+04   -0.19220E+04   -0.86965E+00 14580   0.165E+01    0.251E+00
DAV:   2    -0.192193854989E+04    0.16261E-01   -0.16309E+00 18405   0.820E+00    0.238E+00
DAV:   3    -0.192192960928E+04    0.89406E-02   -0.29869E-01 16380   0.322E+00    0.194E+00
DAV:   4    -0.192194641428E+04   -0.16805E-01   -0.12414E-01 17085   0.173E+00    0.565E-01
DAV:   5    -0.192194604089E+04    0.37339E-03   -0.26231E-02 16485   0.117E+00    0.285E-01
DAV:   6    -0.192194549632E+04    0.54457E-03   -0.64123E-03 16050   0.518E-01    0.176E-01
DAV:   7    -0.192194560813E+04   -0.11181E-03   -0.17820E-03 14760   0.198E-01    0.567E-02
DAV:   8    -0.192194562733E+04   -0.19200E-04   -0.23244E-04  8085   0.100E-01    0.251E-02
DAV:   9    -0.192194566744E+04   -0.40111E-04   -0.10365E-04  6555   0.682E-02    0.928E-03
DAV:  10    -0.192194567483E+04   -0.73911E-05   -0.59787E-05  6465   0.489E-02
   1 F= -.19219457E+04 E0= -.19219045E+04  d E =-.822608E-01
```

### The Fermi surface

Counting the electrons on the fine mesh at 300 K puts the Fermi level +31 meV from VASP's. The sheets are:

| Band | Share of the zone filled | States per eV and cell | Speed (10⁶ m/s) | Width (eV) |
| --- | --- | --- | --- | --- |
| 292 | 0.997 | 0.197 | 0.26 | 0.90 |
| 293 | 0.956 | 1.83 | 0.26 | 0.98 |
| 294 | 0.695 | 3.67 | 0.57 | 1.58 |
| 295 | 0.407 | 1.18 | 0.68 | 1.77 |
| 296 | 0.364 | 0.762 | 0.85 | 1.99 |
| 297 | 0.332 | 0.887 | 0.74 | 2.12 |
| 298 | 0.291 | 0.873 | 0.78 | 2.02 |
| 299 | 0.256 | 0.784 | 0.86 | 2.05 |
| 300 | 0.217 | 0.574 | 1.1 | 2.04 |
| 301 | 0.194 | 0.584 | 1.1 | 2.12 |
| 302 | 0.161 | 0.651 | 1.0 | 2.16 |
| 303 | 0.100 | 0.811 | 0.80 | 2.19 |
| 304 | 0.029 | 0.356 | 0.81 | 2.15 |

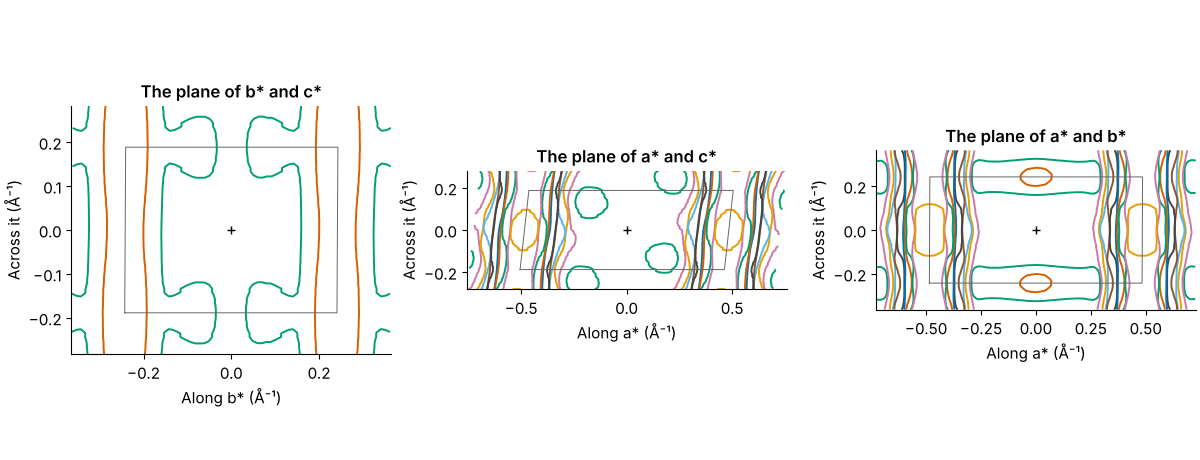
The Fermi surface of TlPPo3 (S4), cut by three planes through Γ, which the cross marks. The grey outline is one cell of the reciprocal lattice, whose a*, b* and c* lie along the Cartesian directions (0.99, 0.00, 0.11), (0.00, 1.00, 0.01) and (0.00, 0.00, 1.00). Colours tell neighbouring bands apart, and repeat.

### Conduction

With one time τ between collisions, σ/τ = e² ∑ vv (−∂f/∂E) over a unit volume. At 300 K, in 10¹⁹ S/(m s), it is:

```
   61.646     0.000    -0.090
    0.000    13.884    -0.002
   -0.090    -0.002     3.345
```

Each principal value gives a plasma energy ħ√(σ/τε₀). With one free path λ instead, σ/λ is the same sum with each term over its speed. In 10¹⁴ S/m² it is:

```
    6.894    -0.001    -0.050
   -0.001     1.935    -0.001
   -0.050    -0.001     0.695
```

13 bands cross the Fermi level, with 0.33 states per eV and atom and a root mean square speed of 0.73×10⁶ m/s. The unscreened plasma energies along the principal axes are 1.3, 2.6 and 5.5 eV. The product of the resistivity and the free path is 31×10⁻¹⁶ Ω m², the inverse of the mean σ/λ, which is for grains side by side.

| T (K) | Fermi level (meV) | States per eV and atom | σ/τ (S/(m s)) | σ/τ on the coarser mesh | S (μV/K) | S on the coarser mesh |
| --- | --- | --- | --- | --- | --- | --- |
| 300 | +31 | 0.330 | 2.63×10²⁰ | 1.87×10²⁰ | −7.3 | −8.6 |
| 600 | +41 | 0.330 | 2.67×10²⁰ | 1.91×10²⁰ | −16.9 | −17.0 |
| 900 | +54 | 0.327 | 2.71×10²⁰ | 1.94×10²⁰ | −24.7 | −23.5 |

### Limits

Two bands touch within 0.1 eV of the Fermi level. The Fourier series rounds that crossing, which tends to make the density of states too high and the speeds too low. Spin–orbit coupling, which is strong on Tl and Po, may split bands and reshape the sheets. A mesh twice as coarse, on the same density, changes the mean σ/τ by 29%, and a Fourier series smooths the places where bands cross. Spin–orbit coupling is left out. The time between collisions wasn't calculated, since that needs the coupling to phonons, so no resistivity is predicted. One time for all carriers often gives a metal's Seebeck coefficient the wrong sign.
